# Simulated properties of Ba2Ge3Br16, polymorph S7

The nominal charges in Ba2Ge3Br16 are Ba +2, Ge +4 and Br -1. A structure search gave the polymorphs and their orderings their names. “The learned potential” is the interatomic potential of that search. Our DFT code, like VASP, is a plane-wave DFT code. These logs supplement a report on the compound, whose other calculations supply the inputs that aren't derived here.

S7, an ordered state, as relaxed in r²SCAN+rVV10 with no U, in fractional coordinates:
P1; a 9.839, b 9.958, c 17.742, α 89.3, β 84.0, γ 60.8
Ba 0.448 0.889 0.984
Ba 0.430 0.384 0.044
Ba 0.948 0.389 0.954
Ba 0.930 0.884 0.015
Ge 0.344 0.734 0.738
Ge 0.671 0.704 0.375
Ge 0.032 0.373 0.661
Ge 0.034 0.039 0.261
Ge 0.346 0.400 0.338
Ge 0.708 0.067 0.623
Br 0.701 0.692 0.246
Br 0.375 0.734 0.608
Br 0.865 0.279 0.226
Br 0.102 0.225 0.551
Br 0.237 0.398 0.692
Br 0.003 0.038 0.391
Br 0.088 0.809 0.777
Br 0.837 0.779 0.416
Br 0.141 0.375 0.306
Br 0.558 0.166 0.353
Br 0.542 0.993 0.582
Br 0.649 0.301 0.576
Br 0.964 0.899 0.580
Br 0.277 0.547 0.448
Br 0.678 0.080 0.752
Br 0.415 0.519 0.241
Br 0.049 0.541 0.084
Br 0.089 0.087 0.048
Br 0.578 0.035 0.103
Br 0.627 0.566 0.071
Br 0.289 0.686 0.951
Br 0.751 0.207 0.928
Br 0.800 0.738 0.897
Br 0.329 0.232 0.914
Br 0.291 0.963 0.222
Br 0.976 0.859 0.214
Br 0.963 0.254 0.758
Br 0.415 0.872 0.419
Br 0.403 0.913 0.785
Br 0.513 0.494 0.773
Br 0.730 0.470 0.422
Br 0.820 0.606 0.646
Ba has 7 Br at 3.17–3.72 Å; Ge has 4 Br at 2.27–2.31 Å.
By those neighbours, the Ba polyhedra share edges with one another and form sheets; no two Ge share an anion. All the bonds between cations and anions together form isolated groups and sheets.

A calculation below may use another cell or other axes, or relax the structure again.

## Charges and bonding of Ba2Ge3Br16 in polymorph S7

It is one ordered structure, in space group P1.

Bader's analysis divides space at the surfaces across which the electron density has no gradient, so that each nucleus has a basin. The basins were found in the density of all electrons, rebuilt from the projector-augmented waves, with the weights of Yu and Trinkle in critic2. The smooth valence density was then added up in them, since a grid can't resolve the cusps at the nuclei.

The cell has 42 atoms, and these vectors in Å, which fix the axes x, y and z and all fractional coordinates: a₁ = (9.8389, -0.0103, 0.0081); a₂ = (4.8711, 8.6856, -0.0159); a₃ = (1.8257, -0.7594, 17.6310). The density is that of r²SCAN+rVV10 in VASP at 600 eV, on a 2×2×1 mesh of k-points, and is tabulated on a grid of 144×144×256 points.

```
       N       E                     dE             d eps       ncg     rms          rms(c)
DAV:   1    -0.657087013920E+03   -0.65709E+03   -0.77864E+00  2128   0.128E+01    0.171E+00
DAV:   2    -0.657096262944E+03   -0.92490E-02   -0.96774E-01  2776   0.543E+00    0.150E+00
DAV:   3    -0.657089852639E+03    0.64103E-02   -0.11068E-01  2848   0.124E+00    0.111E+00
DAV:   4    -0.657079039984E+03    0.10813E-01   -0.22878E-02  2712   0.774E-01    0.606E-01
DAV:   5    -0.657075945336E+03    0.30946E-02   -0.15529E-02  2728   0.417E-01    0.155E-01
DAV:   6    -0.657075663735E+03    0.28160E-03   -0.57941E-03  2712   0.217E-01    0.650E-02
DAV:   7    -0.657075451944E+03    0.21179E-03   -0.46664E-04  2560   0.796E-02    0.465E-02
DAV:   8    -0.657075377670E+03    0.74274E-04   -0.20143E-04  2144   0.457E-02    0.163E-02
DAV:   9    -0.657075370725E+03    0.69449E-05   -0.11581E-04  1872   0.312E-02
   1 F= -.65707537E+03 E0= -.65707537E+03  d E =-.537390E-18
```

This is critic2's table, with the atoms in order of atomic number. Volumes are in bohr³, each of 0.14818 Å³. The last column has the valence electrons in each basin, and the columns cp, ncp and mult, which label the sites, aren't used. Nor are Pop and Lap, the sums of the whole density and its Laplacian, which the cusps spoil.

```
* Integrated atomic properties
# Integrable properties 1 to 4
# Id   cp   ncp   Name  Z   mult     Volume            Pop             Lap          electrons
  1    1    1      Ge   32  --   8.76504386E+01  2.97674702E+01  1.55326602E+00  1.25011824E+01
  2    2    2      Ge   32  --   8.87814900E+01  2.99313315E+01 -5.80276369E-01  1.24956108E+01
  3    3    3      Ge   32  --   9.18601640E+01  2.93713303E+01  2.86754326E-03  1.24956705E+01
  4    4    4      Ge   32  --   8.77176145E+01  2.92090745E+01  9.78300854E-02  1.25038319E+01
  5    5    5      Ge   32  --   9.18433925E+01  2.89912016E+01 -5.94024615E-03  1.24958639E+01
  6    6    6      Ge   32  --   8.88122232E+01  2.90331677E+01 -1.63428909E+00  1.24972503E+01
  7    7    7      Br   35  --   2.50806562E+02  3.43838405E+01  3.44085024E-01  7.36084328E+00
  8    8    8      Br   35  --   2.63313888E+02  3.57708576E+01 -3.08323351E+00  7.38507395E+00
  9    9    9      Br   35  --   2.58620099E+02  3.40413046E+01 -3.12872939E-01  7.35653045E+00
  10   10   10     Br   35  --   2.96572140E+02  3.52673391E+01  3.00019283E+00  7.37433770E+00
  11   11   11     Br   35  --   2.88795963E+02  3.44716912E+01 -4.73990673E+00  7.37132528E+00
  12   12   12     Br   35  --   2.63334661E+02  3.41903499E+01 -1.19086636E-02  7.38255015E+00
  13   13   13     Br   35  --   2.63994722E+02  3.42176746E+01 -7.29344053E-02  7.36851299E+00
  14   14   14     Br   35  --   2.57144070E+02  3.38436440E+01  5.64158200E-01  7.37695174E+00
  15   15   15     Br   35  --   2.88685674E+02  3.39709031E+01 -9.50898657E-02  7.37156361E+00
  16   16   16     Br   35  --   2.91472525E+02  3.41184743E+01 -2.58348354E+00  7.36960134E+00
  17   17   17     Br   35  --   2.57160432E+02  6.67414916E+01  6.86323638E-01  7.37645411E+00
  18   18   18     Br   35  --   2.65762356E+02  3.38189722E+01  1.19251257E+00  7.38044867E+00
  19   19   19     Br   35  --   2.62437036E+02  3.39109131E+01 -4.36800615E-01  7.38425237E+00
  20   20   20     Br   35  --   2.96387066E+02  3.39819398E+01  5.09611810E-01  7.37465607E+00
  21   21   21     Br   35  --   2.51043187E+02  3.38192471E+01  7.01380403E-01  7.36021412E+00
  22   22   22     Br   35  --   2.78405391E+02  3.42182807E+01 -2.27053180E-01  7.41225722E+00
  23   23   23     Br   35  --   2.99043195E+02  3.51180813E+01 -2.11912414E+00  7.77300025E+00
  24   24   24     Br   35  --   2.75891584E+02  3.42489614E+01  3.09407731E+00  7.77414246E+00
  25   25   25     Br   35  --   3.17633572E+02  3.55697112E+01  4.94980814E-01  7.77833502E+00
  26   26   26     Br   35  --   2.85948767E+02  3.44751789E+01 -3.21987219E+00  7.76913667E+00
  27   27   27     Br   35  --   2.75896086E+02  3.42755371E+01  1.52607672E+00  7.77418259E+00
  28   28   28     Br   35  --   2.86023931E+02  3.46084318E+01 -2.64086098E+00  7.76922089E+00
  29   29   29     Br   35  --   3.17626849E+02  3.42260591E+01 -6.15140310E-01  7.77828128E+00
  30   30   30     Br   35  --   2.99328405E+02  3.44970081E+01 -4.41527361E-02  7.77310431E+00
  31   31   31     Br   35  --   2.63801637E+02  3.41930592E+01 -7.35878592E-02  7.36856359E+00
  32   32   32     Br   35  --   2.69250898E+02  3.40408697E+01 -9.04199576E-01  7.41033957E+00
  33   33   33     Br   35  --   2.78942100E+02  3.44320730E+01  1.66201452E+00  7.41291723E+00
  34   34   34     Br   35  --   2.62604125E+02  3.40363707E+01  1.01400559E+00  7.38487846E+00
  35   35   35     Br   35  --   2.69429809E+02  3.48559450E+01 -3.47057755E+00  7.41036562E+00
  36   36   36     Br   35  --   2.58929917E+02  5.45336560E+01  3.88690379E+00  7.35666490E+00
  37   37   37     Br   35  --   2.65633902E+02  3.70913869E+01  8.23557010E-01  7.38066952E+00
  38   38   38     Br   35  --   2.91313190E+02  3.48097526E+01  7.33129572E-01  7.36970505E+00
  39   39   39     Ba   56  --   1.91598468E+02  5.30139827E+01  8.34671014E-01  8.43487347E+00
  40   40   40     Ba   56  --   2.00277872E+02  5.23831160E+01  3.78780288E+00  8.42594972E+00
  41   41   41     Ba   56  --   2.00358816E+02  5.27374303E+01  1.16940651E+00  8.42581708E+00
  42   42   42     Ba   56  --   1.91586134E+02  5.62370717E+01 -8.07549337E-01  8.43486936E+00
------------------------------------------------------------------------------------------------
  Sum                            1.01717204E+04  1.54645418E+03 -2.55562238E-11  3.48000000E+02
```

critic2 took 22.4 s, reading the grids included, with 16 threads (Intel(R) Xeon(R) Processor).

The basins hold 348.000 of the cell's 348 valence electrons, and fill 1507.29 of its 1507.29 Å³. An atom's charge is the valence count that the calculation gives it, less the electrons N in its basin. Its radius is that of a sphere of the basin's volume.

| Site | Atoms | Fractional position | Valence | N | Charge (e) | Volume (Å³) | Radius (Å) |
| --- | --- | --- | --- | --- | --- | --- | --- |
| Ba1 | 1 | 0.448 0.889 0.984 | 10 | 8.435 | +1.565 | 28.39 | 1.89 |
| Ba2 | 1 | 0.430 0.384 0.044 | 10 | 8.426 | +1.574 | 29.68 | 1.92 |
| Ba3 | 1 | 0.948 0.389 0.954 | 10 | 8.426 | +1.574 | 29.69 | 1.92 |
| Ba4 | 1 | 0.930 0.884 0.015 | 10 | 8.435 | +1.565 | 28.39 | 1.89 |
| Ge1 | 1 | 0.344 0.734 0.738 | 14 | 12.501 | +1.499 | 12.99 | 1.46 |
| Ge2 | 1 | 0.671 0.704 0.375 | 14 | 12.496 | +1.504 | 13.16 | 1.46 |
| Ge3 | 1 | 0.032 0.373 0.661 | 14 | 12.496 | +1.504 | 13.61 | 1.48 |
| Ge4 | 1 | 0.034 0.039 0.261 | 14 | 12.504 | +1.496 | 13.00 | 1.46 |
| Ge5 | 1 | 0.346 0.400 0.338 | 14 | 12.496 | +1.504 | 13.61 | 1.48 |
| Ge6 | 1 | 0.708 0.067 0.623 | 14 | 12.497 | +1.503 | 13.16 | 1.46 |
| Br1 | 1 | 0.701 0.692 0.246 | 7 | 7.361 | -0.361 | 37.17 | 2.07 |
| Br2 | 1 | 0.375 0.734 0.608 | 7 | 7.385 | -0.385 | 39.02 | 2.10 |
| Br3 | 1 | 0.865 0.279 0.226 | 7 | 7.356 | -0.356 | 38.32 | 2.09 |
| Br4 | 1 | 0.102 0.225 0.551 | 7 | 7.374 | -0.374 | 43.95 | 2.19 |
| Br5 | 1 | 0.237 0.398 0.692 | 7 | 7.371 | -0.371 | 42.80 | 2.17 |
| Br6 | 1 | 0.003 0.038 0.391 | 7 | 7.383 | -0.383 | 39.02 | 2.10 |
| Br7 | 1 | 0.088 0.809 0.777 | 7 | 7.369 | -0.369 | 39.12 | 2.11 |
| Br8 | 1 | 0.837 0.779 0.416 | 7 | 7.377 | -0.377 | 38.10 | 2.09 |
| Br9 | 1 | 0.141 0.375 0.306 | 7 | 7.372 | -0.372 | 42.78 | 2.17 |
| Br10 | 1 | 0.558 0.166 0.353 | 7 | 7.370 | -0.370 | 43.19 | 2.18 |
| Br11 | 1 | 0.542 0.993 0.582 | 7 | 7.377 | -0.377 | 38.11 | 2.09 |
| Br12 | 1 | 0.649 0.301 0.576 | 7 | 7.380 | -0.380 | 39.38 | 2.11 |
| Br13 | 1 | 0.964 0.899 0.580 | 7 | 7.384 | -0.384 | 38.89 | 2.10 |
| Br14 | 1 | 0.277 0.547 0.448 | 7 | 7.375 | -0.375 | 43.92 | 2.19 |
| Br15 | 1 | 0.678 0.080 0.752 | 7 | 7.360 | -0.360 | 37.20 | 2.07 |
| Br16 | 1 | 0.415 0.519 0.241 | 7 | 7.412 | -0.412 | 41.26 | 2.14 |
| Br17 | 1 | 0.049 0.541 0.084 | 7 | 7.773 | -0.773 | 44.31 | 2.20 |
| Br18 | 1 | 0.089 0.087 0.048 | 7 | 7.774 | -0.774 | 40.88 | 2.14 |
| Br19 | 1 | 0.578 0.035 0.103 | 7 | 7.778 | -0.778 | 47.07 | 2.24 |
| Br20 | 1 | 0.627 0.566 0.071 | 7 | 7.769 | -0.769 | 42.37 | 2.16 |
| Br21 | 1 | 0.289 0.686 0.951 | 7 | 7.774 | -0.774 | 40.88 | 2.14 |
| Br22 | 1 | 0.751 0.207 0.928 | 7 | 7.769 | -0.769 | 42.38 | 2.16 |
| Br23 | 1 | 0.800 0.738 0.897 | 7 | 7.778 | -0.778 | 47.07 | 2.24 |
| Br24 | 1 | 0.329 0.232 0.914 | 7 | 7.773 | -0.773 | 44.36 | 2.20 |
| Br25 | 1 | 0.291 0.963 0.222 | 7 | 7.369 | -0.369 | 39.09 | 2.11 |
| Br26 | 1 | 0.976 0.859 0.214 | 7 | 7.410 | -0.410 | 39.90 | 2.12 |
| Br27 | 1 | 0.963 0.254 0.758 | 7 | 7.413 | -0.413 | 41.33 | 2.14 |
| Br28 | 1 | 0.415 0.872 0.419 | 7 | 7.385 | -0.385 | 38.91 | 2.10 |
| Br29 | 1 | 0.403 0.913 0.785 | 7 | 7.410 | -0.410 | 39.93 | 2.12 |
| Br30 | 1 | 0.513 0.494 0.773 | 7 | 7.357 | -0.357 | 38.37 | 2.09 |
| Br31 | 1 | 0.730 0.470 0.422 | 7 | 7.381 | -0.381 | 39.36 | 2.11 |
| Br32 | 1 | 0.820 0.606 0.646 | 7 | 7.370 | -0.370 | 43.17 | 2.18 |

For an error bar the charges were found again in r²SCAN with lighter settings: 500 eV, a 2×2×1 mesh, a grid of 120×120×216 points and no rVV10.

```
* Integrated atomic properties
# Integrable properties 1 to 4
# Id   cp   ncp   Name  Z   mult     Volume            Pop             Lap          electrons
  1    1    1      Ge   32  --   8.77642759E+01  2.90479431E+01 -4.17386810E-02  1.25050849E+01
  2    2    2      Ge   32  --   8.89394603E+01  2.92457367E+01 -2.28961703E+00  1.25017015E+01
  3    3    3      Ge   32  --   9.19668064E+01  2.90349366E+01  3.12472235E-01  1.25000462E+01
  4    4    4      Ge   32  --   8.77901245E+01  2.94171923E+01 -1.39061224E-02  1.25053643E+01
  5    5    5      Ge   32  --   9.19362768E+01  2.95061098E+01  8.48050319E+00  1.24995265E+01
  6    6    6      Ge   32  --   8.89094301E+01  2.95141714E+01 -3.38630064E-01  1.24994362E+01
  7    7    7      Br   35  --   2.50760410E+02  4.45927099E+01  6.20881292E+00  7.35759326E+00
  8    8    8      Br   35  --   2.63322711E+02  3.41157438E+01  2.34702084E+00  7.38409571E+00
  9    9    9      Br   35  --   2.58584990E+02  3.39128106E+01  5.33696951E+00  7.35488685E+00
  10   10   10     Br   35  --   2.96605963E+02  4.40460123E+01 -6.52931135E-01  7.37348660E+00
  11   11   11     Br   35  --   2.88742590E+02  3.37422855E+01 -1.37397095E+00  7.36973734E+00
  12   12   12     Br   35  --   2.63391295E+02  3.37765669E+01  5.15464764E+00  7.38429917E+00
  13   13   13     Br   35  --   2.63955009E+02  3.40545689E+01  1.73871379E-01  7.36722736E+00
  14   14   14     Br   35  --   2.57066971E+02  3.40491388E+01 -9.96911732E-01  7.37544780E+00
  15   15   15     Br   35  --   2.88631231E+02  4.22056079E+01 -1.34049242E+01  7.37004431E+00
  16   16   16     Br   35  --   2.91415417E+02  4.34801587E+01  7.28906274E+00  7.36857822E+00
  17   17   17     Br   35  --   2.57099138E+02  3.58593828E+01 -2.13587711E+00  7.37528226E+00
  18   18   18     Br   35  --   2.65727798E+02  3.39575737E+01 -3.70974241E+00  7.37987775E+00
  19   19   19     Br   35  --   2.62395411E+02  3.39091829E+01  3.61516437E+00  7.38318339E+00
  20   20   20     Br   35  --   2.96411416E+02  3.42707452E+01  1.15248024E+00  7.37342701E+00
  21   21   21     Br   35  --   2.51051706E+02  3.37359071E+01  1.36554311E+00  7.36014083E+00
  22   22   22     Br   35  --   2.78386344E+02  3.68532850E+01 -5.29466540E+00  7.41110578E+00
  23   23   23     Br   35  --   2.99045458E+02  3.91368543E+01  9.47715996E+00  7.77519506E+00
  24   24   24     Br   35  --   2.75887875E+02  3.41536551E+01 -5.90113291E+00  7.77616024E+00
  25   25   25     Br   35  --   3.17685636E+02  3.42800410E+01  1.08768437E+00  7.78062324E+00
  26   26   26     Br   35  --   2.85945373E+02  3.44529532E+01 -1.58135269E+00  7.77122765E+00
  27   27   27     Br   35  --   2.75889990E+02  3.44488056E+01  4.30894861E-01  7.77617057E+00
  28   28   28     Br   35  --   2.86021566E+02  3.49581179E+01  5.19835740E-01  7.77132772E+00
  29   29   29     Br   35  --   3.17680810E+02  3.42033569E+01  3.26013171E-01  7.78057335E+00
  30   30   30     Br   35  --   2.99329945E+02  3.41400910E+01 -7.69711165E-01  7.77530502E+00
  31   31   31     Br   35  --   2.63751966E+02  3.39430759E+01 -8.98570065E-01  7.36668123E+00
  32   32   32     Br   35  --   2.69213330E+02  3.59282502E+01  9.66822058E-01  7.40934084E+00
  33   33   33     Br   35  --   2.78918776E+02  3.38350775E+01 -1.95533624E+00  7.41159269E+00
  34   34   34     Br   35  --   2.62570362E+02  3.37519024E+01 -6.26820886E+00  7.38394696E+00
  35   35   35     Br   35  --   2.69391562E+02  3.37715313E+01  4.92470044E-01  7.40932637E+00
  36   36   36     Br   35  --   2.58893150E+02  3.47309006E+01 -2.32922045E-01  7.35481366E+00
  37   37   37     Br   35  --   2.65591083E+02  3.40801107E+01 -3.93298675E+00  7.37951126E+00
  38   38   38     Br   35  --   2.91239836E+02  3.37657957E+01  9.43522775E-01  7.36784843E+00
  39   39   39     Ba   56  --   1.91587451E+02  5.04521854E+01 -1.28825075E+00  8.43216706E+00
  40   40   40     Ba   56  --   2.00281133E+02  5.10184296E+01 -4.42154123E+00  8.42327951E+00
  41   41   41     Ba   56  --   2.00364264E+02  5.30586243E+01  9.63252282E-01  8.42316461E+00
  42   42   42     Ba   56  --   1.91576014E+02  5.18851941E+01  8.58724111E-01  8.43216847E+00
------------------------------------------------------------------------------------------------
  Sum                            1.01717204E+04  1.52232272E+03 -1.54415369E-11  3.47999997E+02
```

critic2 took 12.7 s, reading the grids included, with 16 threads (AMD EPYC).

Then they were found with those settings in the hybrid HSE06.

```
       N       E                     dE             d eps       ncg     rms          rms(c)
DAV:   1    -0.168300848856E+03   -0.16830E+03   -0.72201E+00  1984   0.139E+01    0.329E+00
DAV:   2    -0.168369265916E+03   -0.68417E-01   -0.46409E-01  2056   0.275E+00    0.202E+00
DAV:   3    -0.168373154781E+03   -0.38889E-02   -0.51973E-02  2712   0.118E+00    0.166E+00
DAV:   4    -0.168372978620E+03    0.17616E-03   -0.39414E-03  1368   0.267E-01    0.124E+00
DAV:   5    -0.168372974870E+03    0.37496E-05   -0.12795E-03   896   0.219E-01    0.925E-01
DAV:   6    -0.168373050400E+03   -0.75530E-04   -0.88369E-04   832   0.230E-01    0.693E-01
DAV:   7    -0.168373156288E+03   -0.10589E-03   -0.84671E-04   832   0.212E-01    0.519E-01
DAV:   8    -0.168373265617E+03   -0.10933E-03   -0.73918E-04   832   0.222E-01    0.389E-01
DAV:   9    -0.168373359988E+03   -0.94370E-04   -0.64963E-04   832   0.197E-01    0.291E-01
DAV:  10    -0.168373434992E+03   -0.75005E-04   -0.52716E-04   832   0.192E-01    0.218E-01
DAV:  11    -0.168373491078E+03   -0.56086E-04   -0.42295E-04   832   0.163E-01    0.164E-01
DAV:  12    -0.168373531374E+03   -0.40296E-04   -0.32710E-04   832   0.153E-01    0.123E-01
DAV:  13    -0.168373558699E+03   -0.27325E-04   -0.25353E-04   832   0.128E-01    0.924E-02
DAV:  14    -0.168373577081E+03   -0.18382E-04   -0.19482E-04   832   0.117E-01
   1 F= -.16837358E+03 E0= -.16837358E+03  d E =-.500565E-21
```

```
* Integrated atomic properties
# Integrable properties 1 to 4
# Id   cp   ncp   Name  Z   mult     Volume            Pop             Lap          electrons
  1    1    1      Ge   32  --   8.64337594E+01  2.90038408E+01  5.64160774E-02  1.24614255E+01
  2    2    2      Ge   32  --   8.75780254E+01  2.92026104E+01 -2.08488300E+00  1.24590692E+01
  3    3    3      Ge   32  --   9.05255844E+01  2.89925459E+01  3.57703054E-01  1.24582097E+01
  4    4    4      Ge   32  --   8.64632412E+01  2.93732885E+01 -8.39539566E-02  1.24619060E+01
  5    5    5      Ge   32  --   9.05017409E+01  2.94639649E+01  8.06053524E+00  1.24578980E+01
  6    6    6      Ge   32  --   8.75430423E+01  2.94709517E+01 -2.56182687E-01  1.24567080E+01
  7    7    7      Br   35  --   2.51079425E+02  4.46042993E+01  6.32836243E+00  7.37006455E+00
  8    8    8      Br   35  --   2.63611107E+02  3.41264624E+01  2.20715488E+00  7.39541434E+00
  9    9    9      Br   35  --   2.59064538E+02  3.39228816E+01  5.30957827E+00  7.36549113E+00
  10   10   10     Br   35  --   2.97102888E+02  4.40553441E+01 -4.71289983E-01  7.38354637E+00
  11   11   11     Br   35  --   2.89207515E+02  3.37515742E+01 -1.26475804E+00  7.38003090E+00
  12   12   12     Br   35  --   2.63677517E+02  3.37873303E+01  5.31126915E+00  7.39556779E+00
  13   13   13     Br   35  --   2.64317074E+02  3.40641682E+01  2.52149514E-01  7.37733473E+00
  14   14   14     Br   35  --   2.57341156E+02  3.40591141E+01 -1.04486147E+00  7.38600201E+00
  15   15   15     Br   35  --   2.89098320E+02  4.22149942E+01 -1.32146350E+01  7.38035641E+00
  16   16   16     Br   35  --   2.91942534E+02  4.34895095E+01  6.31001819E+00  7.37886644E+00
  17   17   17     Br   35  --   2.57372876E+02  3.58694262E+01 -2.01544110E+00  7.38587902E+00
  18   18   18     Br   35  --   2.66044877E+02  3.39678153E+01 -3.58692302E+00  7.39074672E+00
  19   19   19     Br   35  --   2.62694351E+02  3.39199091E+01  3.72875220E+00  7.39461125E+00
  20   20   20     Br   35  --   2.96907931E+02  3.42799719E+01  7.62067931E-01  7.38343373E+00
  21   21   21     Br   35  --   2.51370136E+02  3.37476204E+01  1.40121095E+00  7.37262005E+00
  22   22   22     Br   35  --   2.78834303E+02  3.68630568E+01 -5.08213974E+00  7.42171063E+00
  23   23   23     Br   35  --   2.99275811E+02  3.91413156E+01  9.53613832E+00  7.77764032E+00
  24   24   24     Br   35  --   2.75916192E+02  3.41557496E+01 -5.89595246E+00  7.77614096E+00
  25   25   25     Br   35  --   3.17996543E+02  3.42832128E+01  1.04440724E+00  7.78202573E+00
  26   26   26     Br   35  --   2.86190615E+02  3.44588494E+01 -1.91446758E+00  7.77537043E+00
  27   27   27     Br   35  --   2.75918077E+02  3.44509145E+01  3.88294783E-01  7.77616561E+00
  28   28   28     Br   35  --   2.86264291E+02  3.49640247E+01  4.43587145E-01  7.77544076E+00
  29   29   29     Br   35  --   3.17991602E+02  3.42065473E+01  2.82465236E-01  7.78196848E+00
  30   30   30     Br   35  --   2.99560239E+02  3.41444859E+01 -7.42436940E-01  7.77772436E+00
  31   31   31     Br   35  --   2.64108481E+02  3.39526311E+01 -1.65332397E-01  7.37670347E+00
  32   32   32     Br   35  --   2.69636876E+02  3.59380502E+01  4.59948428E-01  7.41962255E+00
  33   33   33     Br   35  --   2.79367959E+02  3.38448293E+01 -1.98551443E+00  7.42223045E+00
  34   34   34     Br   35  --   2.62867372E+02  3.37626190E+01 -5.53765686E+00  7.39534688E+00
  35   35   35     Br   35  --   2.69815671E+02  3.37814498E+01  3.54784071E-01  7.41966200E+00
  36   36   36     Br   35  --   2.59373211E+02  3.47410468E+01 -2.14000260E-01  7.36546874E+00
  37   37   37     Br   35  --   2.65907987E+02  3.40902821E+01 -4.42101285E+00  7.39038041E+00
  38   38   38     Br   35  --   2.91771423E+02  3.37751780E+01  8.95750569E-01  7.37823111E+00
  39   39   39     Ba   56  --   1.90884995E+02  5.04489271E+01 -1.28651216E+00  8.42766290E+00
  40   40   40     Ba   56  --   1.99602915E+02  5.10152399E+01 -4.06550942E+00  8.41889492E+00
  41   41   41     Ba   56  --   1.99684611E+02  5.30553334E+01  9.11983905E-01  8.41876556E+00
  42   42   42     Ba   56  --   1.90873542E+02  5.18818740E+01  9.30885744E-01  8.42765904E+00
------------------------------------------------------------------------------------------------
  Sum                            1.01717204E+04  1.52232324E+03 -5.18585175E-13  3.47999997E+02
```

The error bar is the root of the sum of the squares of the two changes in each element's mean. It covers the settings and the choice between these two functionals, and not the choice of how to divide space. The runs have the same k-points, so it doesn't cover those either.

| Element | First run (e) | Lighter settings (e) | HSE06 (e) | ± |
| --- | --- | --- | --- | --- |
| Ba | +1.570 | +1.572 | +1.577 | 0.005 |
| Ge | +1.502 | +1.498 | +1.541 | 0.043 |
| Br | -0.478 | -0.477 | -0.486 | 0.009 |

Hirshfeld's rule divides space otherwise. It shares the density at each point among the atoms in proportion to their free, neutral densities, and usually gives smaller charges. Here it was applied to the smooth valence density of the first run.

```
* Integrated atomic properties
# Integrable properties 1 to 4
# Id   cp   ncp   Name  Z   mult     Volume            Pop             Lap          electrons
  1    1    1      Ge   32  --   1.74361394E+02  3.09597693E+01  1.63553079E+00  1.36067138E+01
  2    2    2      Ge   32  --   1.79030258E+02  3.11452044E+01  1.64406535E+00  1.36210822E+01
  3    3    3      Ge   32  --   1.97629023E+02  3.05646544E+01  1.61382454E+00  1.36022464E+01
  4    4    4      Ge   32  --   1.74359185E+02  3.03986331E+01  1.61962240E+00  1.36066296E+01
  5    5    5      Ge   32  --   1.97498336E+02  3.01844024E+01  1.61673952E+00  1.36023242E+01
  6    6    6      Ge   32  --   1.79123206E+02  3.02453659E+01  1.68450969E+00  1.36210444E+01
  7    7    7      Br   35  --   2.26909000E+02  3.40669941E+01 -4.50387145E-01  7.06642614E+00
  8    8    8      Br   35  --   2.39225956E+02  3.54649676E+01 -4.21918392E-01  7.10029689E+00
  9    9    9      Br   35  --   2.28252217E+02  3.37167899E+01 -4.76920288E-01  7.05501700E+00
  10   10   10     Br   35  --   2.69192067E+02  3.49644237E+01 -4.11814098E-01  7.09337665E+00
  11   11   11     Br   35  --   2.53873014E+02  3.41518857E+01 -4.59832893E-01  7.07416893E+00
  12   12   12     Br   35  --   2.39240968E+02  3.38867159E+01 -4.21189867E-01  7.10001732E+00
  13   13   13     Br   35  --   2.32153093E+02  3.38797236E+01 -5.18826863E-01  7.05365122E+00
  14   14   14     Br   35  --   2.35679004E+02  3.35432941E+01 -4.01798154E-01  7.09896385E+00
  15   15   15     Br   35  --   2.53772543E+02  3.36510598E+01 -4.62813832E-01  7.07435604E+00
  16   16   16     Br   35  --   2.60810207E+02  3.38104244E+01 -4.30750061E-01  7.08392409E+00
  17   17   17     Br   35  --   2.35716931E+02  6.64412756E+01 -4.37703782E-01  7.09861596E+00
  18   18   18     Br   35  --   2.42584053E+02  3.35171004E+01 -4.06989953E-01  7.10069747E+00
  19   19   19     Br   35  --   2.40403952E+02  3.36075218E+01 -4.16018449E-01  7.10242988E+00
  20   20   20     Br   35  --   2.69015836E+02  3.36787060E+01 -4.11933552E-01  7.09336933E+00
  21   21   21     Br   35  --   2.27145778E+02  3.35032618E+01 -4.51393866E-01  7.06664990E+00
  22   22   22     Br   35  --   2.32534926E+02  3.38291987E+01 -6.64965968E-01  7.04568130E+00
  23   23   23     Br   35  --   2.20957546E+02  3.45550319E+01 -1.23697853E+00  7.22308628E+00
  24   24   24     Br   35  --   2.00399275E+02  3.36679713E+01 -1.30669455E+00  7.20854425E+00
  25   25   25     Br   35  --   2.27892671E+02  3.49926423E+01 -1.26389988E+00  7.21485735E+00
  26   26   26     Br   35  --   2.09976663E+02  3.39121161E+01 -1.24025758E+00  7.21908483E+00
  27   27   27     Br   35  --   2.00365433E+02  3.36944724E+01 -1.30700743E+00  7.20851113E+00
  28   28   28     Br   35  --   2.10081004E+02  3.40454660E+01 -1.24149158E+00  7.21925669E+00
  29   29   29     Br   35  --   2.27838124E+02  3.36490316E+01 -1.26190173E+00  7.21485077E+00
  30   30   30     Br   35  --   2.21115256E+02  3.39338691E+01 -1.23470492E+00  7.22310097E+00
  31   31   31     Br   35  --   2.32005961E+02  3.38548754E+01 -5.21403964E-01  7.05348042E+00
  32   32   32     Br   35  --   2.29175120E+02  3.36462517E+01 -6.77835827E-01  7.03888106E+00
  33   33   33     Br   35  --   2.32898971E+02  3.40425431E+01 -6.64864679E-01  7.04587775E+00
  34   34   34     Br   35  --   2.40554525E+02  3.37327208E+01 -4.13518618E-01  7.10278340E+00
  35   35   35     Br   35  --   2.29367940E+02  3.44614494E+01 -6.75000629E-01  7.03902149E+00
  36   36   36     Br   35  --   2.28491710E+02  5.42090322E+01 -4.97621859E-01  7.05502837E+00
  37   37   37     Br   35  --   2.42458827E+02  3.67889570E+01 -4.06107207E-01  7.10038323E+00
  38   38   38     Br   35  --   2.60586282E+02  3.45013549E+01 -4.31301952E-01  7.08370056E+00
  39   39   39     Ba   56  --   3.76400561E+02  5.43197180E+01  2.97399691E+00  9.70907963E+00
  40   40   40     Ba   56  --   4.07916135E+02  5.36691344E+01  2.93083090E+00  9.68196257E+00
  41   41   41     Ba   56  --   4.08375694E+02  5.40232638E+01  2.92820995E+00  9.68165283E+00
  42   42   42     Ba   56  --   3.76351709E+02  5.75429079E+01  2.97851806E+00  9.70917368E+00
------------------------------------------------------------------------------------------------
  Sum                            1.01717204E+04  1.54645418E+03 -1.46750612E-10  3.48000000E+02
```

critic2 took 40.6 s, reading the grids included, with 16 threads (Intel(R) Xeon(R) Processor).

| Element | Valence | Mean N | Hirshfeld charge (e) | Bader charge (e) |
| --- | --- | --- | --- | --- |
| Ba | 10 | 9.695 | +0.305 | +1.570 |
| Ge | 14 | 13.610 | +0.390 | +1.502 |
| Br | 7 | 7.111 | -0.111 | -0.478 |

The nominal charges are oxidation states that were assumed with the composition, and not calculated, so they need not be this structure's. Against them the mean Bader charges are Ba +1.57 for +2 (78%), Ge +1.50 for +4 (38%) and Br -0.48 for -1 (48%).

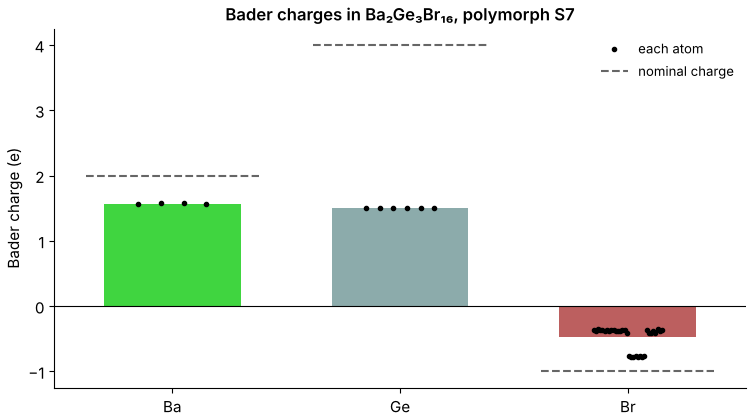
The Bader charge of each atom (dots) and each element's mean (bars), with the assumed nominal charges (dashed).

Neighbours are pairs with no third atom in the sphere that they span, and within 1.2 times either atom's nearest distance, with each distance scaled by the two covalent radii. A contact with under a fifth of the density of the densest one between the same elements is left out, as is one whose line dips twice. Along each pair's straight line the density of all electrons was interpolated, and its least value found. That lies close to the bond critical point of an unbent bond. It is low where closed shells touch, and higher where electrons are shared. Its place divides the distance into two radii.

| Pair | Distance (Å) | In the cell | Least density (e/Å³) | First radius (Å) | Second radius (Å) |
| --- | --- | --- | --- | --- | --- |
| Ge1–Br30 | 2.274 | 1 | 0.692 | 1.00 | 1.27 |
| Ge4–Br3 | 2.274 | 1 | 0.694 | 1.00 | 1.27 |
| Ge3–Br5 | 2.277 | 1 | 0.688 | 1.00 | 1.28 |
| Ge6–Br11 | 2.277 | 1 | 0.686 | 1.00 | 1.28 |
| Ge2–Br8 | 2.278 | 1 | 0.688 | 1.00 | 1.28 |
| Ge5–Br9 | 2.278 | 1 | 0.690 | 1.03 | 1.25 |
| Ge1–Br7 | 2.279 | 1 | 0.687 | 1.00 | 1.28 |
| Ge2–Br1 | 2.279 | 1 | 0.684 | 1.00 | 1.28 |
| Ge3–Br32 | 2.279 | 1 | 0.687 | 1.00 | 1.28 |
| Ge4–Br25 | 2.279 | 1 | 0.687 | 1.00 | 1.28 |
| Ge5–Br10 | 2.279 | 1 | 0.685 | 1.00 | 1.28 |
| Ge6–Br15 | 2.279 | 1 | 0.688 | 1.03 | 1.25 |
| Ge2–Br31 | 2.280 | 1 | 0.682 | 1.00 | 1.28 |
| Ge6–Br12 | 2.281 | 1 | 0.682 | 1.00 | 1.28 |
| Ge3–Br4 | 2.283 | 1 | 0.681 | 1.00 | 1.28 |
| Ge5–Br14 | 2.283 | 1 | 0.681 | 0.98 | 1.30 |
| Ge2–Br28 | 2.289 | 1 | 0.671 | 0.98 | 1.30 |
| Ge6–Br13 | 2.289 | 1 | 0.674 | 1.03 | 1.26 |
| Ge1–Br2 | 2.295 | 1 | 0.665 | 1.01 | 1.29 |
| Ge4–Br6 | 2.295 | 1 | 0.664 | 1.01 | 1.29 |
| Ge1–Br29 | 2.308 | 1 | 0.654 | 1.02 | 1.29 |
| Ge4–Br26 | 2.308 | 1 | 0.652 | 1.02 | 1.29 |
| Ge5–Br16 | 2.310 | 1 | 0.649 | 1.02 | 1.29 |
| Ge3–Br27 | 2.311 | 1 | 0.650 | 1.02 | 1.29 |
| Ba2–Br21 | 3.168 | 1 | 0.165 | 1.55 | 1.62 |
| Ba3–Br18 | 3.168 | 1 | 0.165 | 1.55 | 1.62 |
| Ba1–Br18 | 3.176 | 1 | 0.164 | 1.56 | 1.62 |
| Ba4–Br21 | 3.177 | 1 | 0.164 | 1.56 | 1.62 |
| Ba1–Br21 | 3.195 | 1 | 0.158 | 1.57 | 1.63 |
| Ba4–Br18 | 3.195 | 1 | 0.158 | 1.57 | 1.63 |
| Ba1–Br23 | 3.241 | 1 | 0.146 | 1.59 | 1.65 |
| Ba4–Br19 | 3.242 | 1 | 0.145 | 1.59 | 1.65 |
| Ba2–Br19 | 3.247 | 1 | 0.144 | 1.59 | 1.66 |
| Ba3–Br23 | 3.248 | 1 | 0.143 | 1.59 | 1.66 |
| Ba4–Br23 | 3.259 | 1 | 0.140 | 1.60 | 1.66 |
| Ba1–Br19 | 3.260 | 1 | 0.140 | 1.60 | 1.66 |
| Ba2–Br24 | 3.264 | 1 | 0.139 | 1.60 | 1.66 |
| Ba3–Br17 | 3.264 | 1 | 0.139 | 1.60 | 1.66 |
| Ba2–Br22 | 3.267 | 1 | 0.137 | 1.60 | 1.67 |
| Ba3–Br20 | 3.267 | 1 | 0.137 | 1.60 | 1.67 |
| Ba2–Br17 | 3.274 | 1 | 0.137 | 1.60 | 1.67 |
| Ba3–Br24 | 3.274 | 1 | 0.137 | 1.60 | 1.67 |
| Ba1–Br20 | 3.286 | 1 | 0.133 | 1.61 | 1.68 |
| Ba4–Br22 | 3.286 | 1 | 0.133 | 1.61 | 1.68 |
| Ba1–Br24 | 3.289 | 1 | 0.134 | 1.61 | 1.68 |
| Ba4–Br17 | 3.289 | 1 | 0.134 | 1.61 | 1.68 |
| Ba2–Br20 | 3.305 | 1 | 0.129 | 1.62 | 1.69 |
| Ba3–Br22 | 3.306 | 1 | 0.129 | 1.62 | 1.69 |
| Ba4–Br26 | 3.589 | 1 | 0.067 | 1.76 | 1.83 |
| Ba1–Br29 | 3.594 | 1 | 0.066 | 1.76 | 1.83 |
| Ba3–Br27 | 3.711 | 1 | 0.053 | 1.82 | 1.89 |
| Ba2–Br16 | 3.715 | 1 | 0.052 | 1.82 | 1.89 |

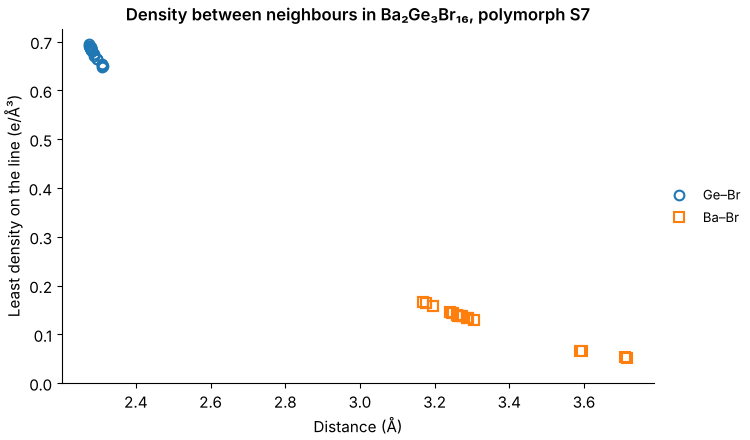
The least electron density on the straight line between each pair of neighbours, against their distance.

This is the density in e/Å³ along the densest contact of each pair of elements, against the share of the way from the first atom to the second.

| Share | Ge–Br, 2.27 Å | Ba–Br, 3.17 Å |
| --- | --- | --- |
| 0.15 | 32.9 | 13.3 |
| 0.20 | 10.6 | 3.55 |
| 0.25 | 3.54 | 1.74 |
| 0.30 | 1.49 | 0.996 |
| 0.35 | 0.892 | 0.544 |
| 0.40 | 0.72 | 0.299 |
| 0.45 | 0.695 | 0.19 |
| 0.50 | 0.73 | 0.166 |
| 0.55 | 0.83 | 0.204 |
| 0.60 | 0.99 | 0.301 |
| 0.65 | 1.22 | 0.476 |
| 0.70 | 1.63 | 0.766 |
| 0.75 | 2.84 | 1.21 |
| 0.80 | 8.15 | 2.06 |
| 0.85 | 31.5 | 6.59 |

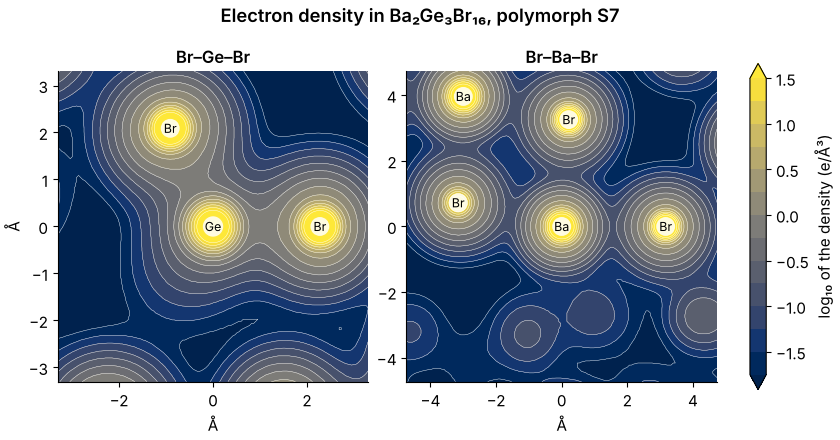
The density of all electrons in planes through Br–Ge–Br and Br–Ba–Br, with contours a quarter of a decade apart. Atoms within 0.35 Å of a plane are labelled.

The electron localisation function, ELF, is near 1 where electrons pair, 0.5 in a uniform gas, and near 0 between closed shells. It was found from the smooth valence orbitals on a grid of 60×60×108 points, so it is only qualitative near a nucleus, and means nothing inside the cores. These are its values along the same lines.

| Share | Ge–Br | Ba–Br |
| --- | --- | --- |
| 0.25 | 0.14 | 0.90 |
| 0.30 | 0.25 | 0.88 |
| 0.35 | 0.35 | 0.76 |
| 0.40 | 0.46 | 0.42 |
| 0.45 | 0.62 | 0.14 |
| 0.50 | 0.74 | 0.13 |
| 0.55 | 0.79 | 0.35 |
| 0.60 | 0.80 | 0.68 |
| 0.65 | 0.78 | 0.83 |
| 0.70 | 0.74 | 0.88 |
| 0.75 | 0.68 | 0.88 |

| Pair | Mean ELF where the density is least |
| --- | --- |
| Ge–Br | 0.59 |
| Ba–Br | 0.09 |

Its maxima above 0.6 that lie over 0.45 Å from every nucleus mark bonding pairs, lone pairs, or the closed outer shell of an anion or a cation. One this close to a heavy atom can lie inside its core. In a void with almost no density the function is unreliable. Those over 0.5 Å beyond the nearest atom's covalent radius aren't listed. This is the highest beside each site.

| Nearest site | ELF | Fractional position | Distance (Å) | Next nearest | Its distance (Å) |
| --- | --- | --- | --- | --- | --- |
| Br30 | 0.92 | 0.467 0.483 0.815 | 0.86 | Ge1 | 2.62 |
| Br16 | 0.92 | 0.500 0.517 0.250 | 0.85 | Ge5 | 2.69 |
| Br27 | 0.92 | 0.900 0.233 0.741 | 0.82 | Ge3 | 2.64 |
| Br29 | 0.92 | 0.333 0.000 0.769 | 0.87 | Ge1 | 2.66 |
| Br3 | 0.92 | 0.917 0.300 0.194 | 0.81 | Ge4 | 2.60 |
| Br26 | 0.92 | 0.017 0.783 0.241 | 0.83 | Ge4 | 2.66 |
| Br7 | 0.92 | 0.050 0.800 0.741 | 0.81 | Ge1 | 2.63 |
| Br25 | 0.92 | 0.333 0.917 0.259 | 0.84 | Ge4 | 2.57 |
| Br9 | 0.92 | 0.067 0.467 0.306 | 0.85 | Ge5 | 2.62 |
| Br8 | 0.92 | 0.833 0.767 0.463 | 0.83 | Ge2 | 2.62 |
| Br11 | 0.92 | 0.533 0.017 0.537 | 0.83 | Ge6 | 2.63 |
| Br13 | 0.92 | 0.983 0.817 0.602 | 0.84 | Ge6 | 2.63 |
| Br12 | 0.92 | 0.550 0.350 0.583 | 0.85 | Ge6 | 2.60 |
| Br5 | 0.92 | 0.200 0.450 0.731 | 0.82 | Ge3 | 2.57 |
| Br10 | 0.92 | 0.550 0.150 0.398 | 0.82 | Ge5 | 2.62 |
| Br4 | 0.92 | 0.017 0.250 0.537 | 0.81 | Ge3 | 2.57 |
| Br14 | 0.92 | 0.367 0.517 0.463 | 0.86 | Ge5 | 2.59 |
| Br32 | 0.92 | 0.800 0.600 0.602 | 0.83 | Ge3 | 2.61 |
| Br28 | 0.92 | 0.400 0.950 0.398 | 0.80 | Ge2 | 2.59 |
| Br31 | 0.92 | 0.683 0.433 0.398 | 0.85 | Ge2 | 2.67 |
| Br6 | 0.92 | 0.067 0.950 0.398 | 0.81 | Ge4 | 2.58 |
| Br2 | 0.92 | 0.467 0.667 0.593 | 0.84 | Ge1 | 2.68 |
| Br15 | 0.92 | 0.750 0.100 0.759 | 0.85 | Ge6 | 2.55 |
| Br1 | 0.92 | 0.767 0.717 0.231 | 0.82 | Ge2 | 2.65 |
| Ba4 | 0.91 | 0.967 0.900 0.972 | 0.86 | Br21 | 2.81 |
| Ba1 | 0.91 | 0.417 0.883 0.028 | 0.82 | Br18 | 2.83 |
| Ba3 | 0.91 | 0.000 0.300 0.935 | 0.83 | Br18 | 2.78 |
| Ba2 | 0.91 | 0.383 0.467 0.074 | 0.87 | Br21 | 2.96 |
| Br19 | 0.90 | 0.567 0.017 0.148 | 0.84 | Br25 | 3.16 |
| Br24 | 0.90 | 0.367 0.233 0.870 | 0.83 | Br15 | 3.20 |
| Br23 | 0.90 | 0.817 0.750 0.852 | 0.81 | Br7 | 3.16 |
| Br17 | 0.90 | 0.017 0.533 0.130 | 0.85 | Br1 | 3.22 |
| Br22 | 0.90 | 0.717 0.200 0.889 | 0.81 | Br15 | 2.86 |
| Br20 | 0.90 | 0.667 0.567 0.111 | 0.85 | Br1 | 2.84 |
| Br18 | 0.89 | 0.083 0.117 0.093 | 0.83 | Br3 | 2.90 |
| Br21 | 0.89 | 0.283 0.667 0.907 | 0.80 | Br30 | 2.99 |

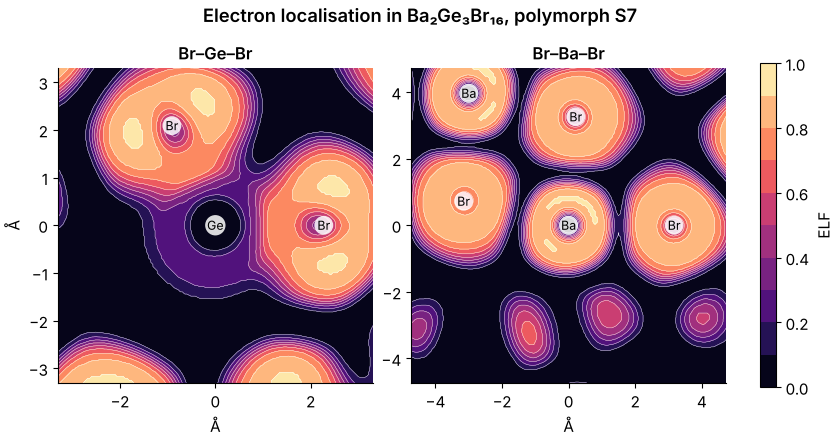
The electron localisation function of the valence electrons in planes through Br–Ge–Br and Br–Ba–Br. Atoms within 0.35 Å of a plane are labelled, and values inside their cores mean nothing. Any specks or ragged edges where the density is low are numerical noise.

VASP averages an electron's electrostatic energy in the smooth density over a small sphere round each nucleus. Between atoms of one element, a lower energy tends to bind the core electrons more tightly. It isn't a core level, which also feels exchange and correlation, and the true shape of the atom's own shells inside its sphere. So calculated core levels can split by more or less. These are VASP's values in eV, with the atoms in order of atomic number.

```
 average (electrostatic) potential at core
       1 -40.5682       2 -40.4524       3 -40.6454       4 -40.5702       5 -40.6446
       6 -40.4520       7 -70.0372       8 -70.1398       9 -70.1006      10 -70.1688
      11 -70.1826      12 -70.1431      13 -70.1000      14 -70.0254      15 -70.1794
      16 -70.1566      17 -70.0279      18 -70.0312      19 -70.0641      20 -70.1689
      21 -70.0341      22 -70.3498      23 -68.5909      24 -68.7018      25 -68.8182
      26 -68.6584      27 -68.7025      28 -68.6560      29 -68.8170      30 -68.5914
      31 -70.1027      32 -70.2905      33 -70.3472      34 -70.0609      35 -70.2872
      36 -70.0989      37 -70.0338      38 -70.1601      39 -91.6457      40 -91.7235
      41 -91.7254      42 -91.6462
```

| Site | Energy at the core (eV) | Below the element's mean (eV) | Madelung potential of the Bader charges (V) | Of the nominal charges (V) |
| --- | --- | --- | --- | --- |
| Ba1 | -91.646 | -0.04 | -9.96 | -14.16 |
| Ba2 | -91.724 | +0.04 | -10.06 | -14.22 |
| Ba3 | -91.725 | +0.04 | -10.06 | -14.22 |
| Ba4 | -91.646 | -0.04 | -9.95 | -14.16 |
| Ge1 | -40.568 | +0.01 | -10.92 | -28.23 |
| Ge2 | -40.452 | -0.10 | -11.26 | -28.73 |
| Ge3 | -40.645 | +0.09 | -10.48 | -26.98 |
| Ge4 | -40.570 | +0.01 | -10.89 | -28.21 |
| Ge5 | -40.645 | +0.09 | -10.48 | -26.97 |
| Ge6 | -40.452 | -0.10 | -11.25 | -28.74 |
| Br1 | -70.037 | +0.26 | +2.68 | +8.88 |
| Br2 | -70.140 | +0.36 | +3.23 | +9.61 |
| Br3 | -70.101 | +0.32 | +3.48 | +10.58 |
| Br4 | -70.169 | +0.39 | +3.70 | +11.01 |
| Br5 | -70.183 | +0.41 | +4.28 | +12.43 |
| Br6 | -70.143 | +0.37 | +3.21 | +9.63 |
| Br7 | -70.100 | +0.32 | +3.69 | +10.78 |
| Br8 | -70.025 | +0.25 | +3.79 | +11.27 |
| Br9 | -70.179 | +0.40 | +4.28 | +12.44 |
| Br10 | -70.157 | +0.38 | +4.25 | +12.45 |
| Br11 | -70.028 | +0.25 | +3.78 | +11.25 |
| Br12 | -70.031 | +0.26 | +3.63 | +10.75 |
| Br13 | -70.064 | +0.29 | +3.30 | +9.85 |
| Br14 | -70.169 | +0.39 | +3.70 | +11.01 |
| Br15 | -70.034 | +0.26 | +2.67 | +8.87 |
| Br16 | -70.350 | +0.57 | +4.74 | +12.00 |
| Br17 | -68.591 | -1.18 | +5.82 | +5.94 |
| Br18 | -68.702 | -1.07 | +7.01 | +8.25 |
| Br19 | -68.818 | -0.96 | +6.29 | +6.66 |
| Br20 | -68.658 | -1.12 | +5.60 | +5.34 |
| Br21 | -68.703 | -1.07 | +7.02 | +8.26 |
| Br22 | -68.656 | -1.12 | +5.59 | +5.33 |
| Br23 | -68.817 | -0.96 | +6.28 | +6.65 |
| Br24 | -68.591 | -1.18 | +5.82 | +5.94 |
| Br25 | -70.103 | +0.33 | +3.70 | +10.80 |
| Br26 | -70.290 | +0.51 | +4.58 | +11.62 |
| Br27 | -70.347 | +0.57 | +4.74 | +11.99 |
| Br28 | -70.061 | +0.29 | +3.30 | +9.85 |
| Br29 | -70.287 | +0.51 | +4.58 | +11.60 |
| Br30 | -70.099 | +0.32 | +3.47 | +10.56 |
| Br31 | -70.034 | +0.26 | +3.64 | +10.78 |
| Br32 | -70.160 | +0.38 | +4.26 | +12.46 |

The Madelung potentials are Ewald sums over point charges at the other nuclei. A higher one binds electrons more tightly, but it leaves out the atom's own charge and the shapes of its neighbours, so it need not follow small shifts. Their energy, E = ½ Σ qV, is -2.78 eV per atom with the Bader charges and -13.09 with the nominal ones.

## Inelastic neutron scattering of polymorph S7

The phonons here are calculated in the learned interatomic potential that was used for the structure search.

A neutron that creates a phonon loses that phonon's energy, so the scattering at each momentum transfer Q maps the spectrum. For one mode of angular frequency ω and eigenvector e, the strength is |Σ b·exp(−Q·U·Q/2)·(Q·e)/√m|²·(n + 1)·ħ/(2ω). Σ runs over the primitive cell's N atoms, b is the natural element's coherent scattering length in pymatgen's table, U the atom's mean square displacement, m its mass and n the mode's occupation. The dynamical matrix is taken at Q with the atoms' positions in its phases, so e already holds the phase factor through which the atoms interfere. S(Q, E) is the sum of the strengths in an energy bin, averaged over the directions of Q, and divided by N and by the bin's width. Modes under 0.1 THz are left out.

### Polymorph S7

The phonons are the learned potential's, from a supercell of 1176 atoms. In each of 40 shells of Q, 0.25 1/Å thick, 100 vectors were drawn at random. The table gives S(Q, E) in thousandths of fm² per meV and atom, averaged over ranges of Q in 1/Å. Empty rows are skipped. Below the optical modes the scattering comes from few of the vectors, and is the least sure. Warming fills the low modes, but its thermal factor also weakens every one-phonon line, so the warm spectrum can lie under the cold one at high energies.

| Energy (meV) | 20 K, Q 0 to 2 | 20 K, Q 2 to 4 | 20 K, Q 4 to 6 | 20 K, Q 6 to 8 | 20 K, Q 8 to 10 | 300 K, Q 2 to 10 |
| --- | --- | --- | --- | --- | --- | --- |
| 0.0 to 1.1 | 11.3 | 108.1 | 225.6 | 437.3 | 530.3 | 630.4 |
| 1.1 to 2.3 | 57.0 | 482.3 | 1012.5 | 1676.5 | 2172.4 | 1467.1 |
| 2.3 to 3.4 | 34.7 | 288.5 | 600.9 | 1077.6 | 1446.4 | 872.9 |
| 3.4 to 4.5 | 25.6 | 203.4 | 464.0 | 787.3 | 1091.9 | 609.4 |
| 4.5 to 5.6 | 19.1 | 143.1 | 327.0 | 559.9 | 763.7 | 383.5 |
| 5.6 to 6.8 | 12.6 | 94.4 | 225.1 | 393.6 | 567.1 | 248.7 |
| 6.8 to 7.9 | 6.5 | 49.8 | 125.8 | 207.8 | 301.2 | 121.6 |
| 7.9 to 9.0 | 1.9 | 18.7 | 44.7 | 83.6 | 111.3 | 53.1 |
| 9.0 to 10.2 | 6.2 | 41.6 | 101.8 | 164.3 | 228.9 | 56.0 |
| 10.2 to 11.3 | 8.7 | 59.0 | 149.3 | 258.3 | 356.2 | 105.7 |
| 11.3 to 12.4 | 7.2 | 44.6 | 119.6 | 211.2 | 301.3 | 95.1 |
| 12.4 to 13.6 | 3.9 | 25.2 | 60.7 | 106.0 | 159.7 | 50.0 |
| 13.6 to 14.7 | 7.8 | 110.1 | 241.0 | 421.7 | 617.5 | 130.8 |
| 14.7 to 15.8 | 2.3 | 18.3 | 44.0 | 78.2 | 115.2 | 29.8 |
| 15.8 to 16.9 | 1.7 | 10.4 | 25.6 | 44.2 | 66.2 | 19.1 |
| 16.9 to 18.1 | 0.9 | 4.7 | 11.0 | 19.6 | 27.5 | 8.2 |
| 18.1 to 19.2 | 0.4 | 1.6 | 3.7 | 6.7 | 10.3 | 2.8 |
| 28.2 to 29.4 | 1.8 | 9.4 | 24.9 | 43.8 | 59.4 | 6.7 |
| 29.4 to 30.5 | 0.9 | 4.7 | 13.0 | 22.8 | 34.3 | 4.8 |
| 39.5 to 40.7 | 2.8 | 11.1 | 36.3 | 59.6 | 79.7 | 10.5 |
| 40.7 to 41.8 | 2.7 | 11.0 | 34.1 | 57.4 | 77.5 | 10.1 |
| 41.8 to 42.9 | 3.2 | 11.5 | 38.8 | 63.1 | 86.9 | 11.7 |
| 42.9 to 44.1 | 1.4 | 4.4 | 13.9 | 22.3 | 29.6 | 4.3 |

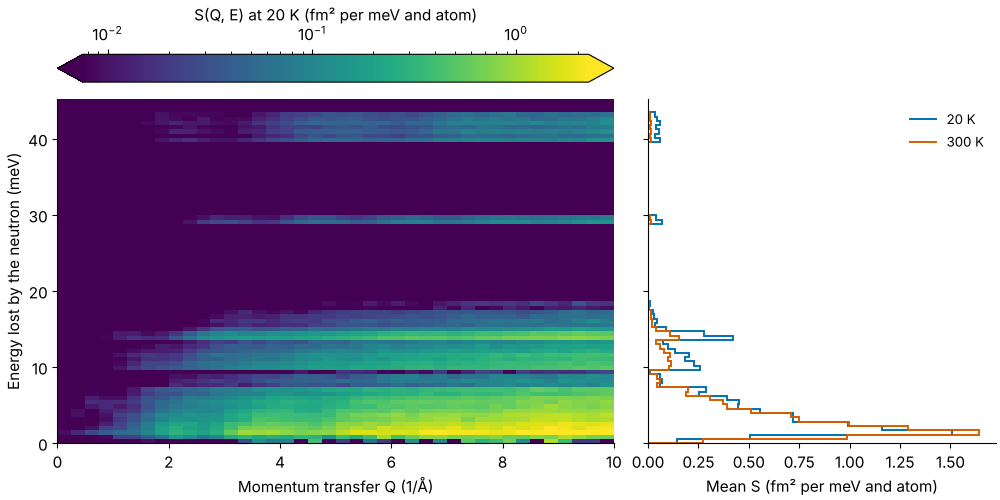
The coherent one-phonon scattering by a powder of S7 at 20 K (left, on a logarithmic scale), and its mean over Q from 2 to 10 1/Å at two temperatures (right). The speckle comes from sampling 100 vectors in each shell of Q.

These are the peaks of the mean spectrum at 20 K. A peak is a bin, 0.56 meV wide, that stands over three combined standard errors above the dip between it and any higher one. The search starts after the first bin that lies wholly above 0.1 THz, and at most the ten highest are listed.

| Energy (meV) | THz | S (fm² per meV and atom) | Standard error of S over ten batches of directions |
| --- | --- | --- | --- |
| 1.4 | 0.34 | 1.5092 | ±0.0439 |
| 7.1 | 1.71 | 0.2852 | ±0.0037 |
| 8.2 | 1.98 | 0.0710 | ±0.0019 |
| 9.9 | 2.39 | 0.2571 | ±0.0045 |
| 11.6 | 2.80 | 0.2050 | ±0.0030 |
| 13.8 | 3.35 | 0.4192 | ±0.0048 |
| 29.1 | 7.03 | 0.0688 | ±0.0007 |
| 39.8 | 9.63 | 0.0606 | ±0.0007 |
| 40.9 | 9.90 | 0.0531 | ±0.0014 |
| 42.1 | 10.17 | 0.0571 | ±0.0010 |

### Limits

As a test, six supercells were drawn from the harmonic phonons' own distribution of displacements, with zero-point motion. This is the rms force that the harmonic constants miss in them, as a share of the whole, at the first of 100, 300 and 600 K where it passes 40%. The test's supercell is smaller than the phonons', and has harmonic constants of its own. A large share need not shift an element's mean frequency much.

| T (K) | All atoms of S7 | Ge | Br | Ba |
| --- | --- | --- | --- | --- |
| 300 | 53% | 35% | 60% | 43% |

The bars cover the sampling alone. Incoherent scattering, absorption, scattering by several phonons and the modes' widths are left out, as is which Q and E an instrument can reach. In S7 53% of the rms force at 300 K isn't harmonic, so its values at that temperature and above are rough. No separate long-range electric term is added to the phonons, so the splitting of longitudinal from transverse optical modes is missing at Γ and rough near it.

## Powder patterns and thermal motion of polymorph S7

DFT here is VASP in r²SCAN+rVV10.

The phonons here are calculated in the learned interatomic potential that was used for the structure search.

A powder pattern is how a laboratory would recognise the phase. The lines' places follow from the cell by Bragg's law, λ = 2d sin θ, and their strengths from the structure factor F = Σ f·exp(−2π² g·U·g)·exp(2πi g·r), summed over the atoms. Here g is the reciprocal vector of length 1/d, r an atom's place, U its tensor of mean square displacements, and f its scattering strength. For X-rays f starts at the atomic number and falls with sin θ/λ, and for neutrons it's a fixed length, which doesn't grow with the atomic number. Both come from standard tables for neutral, natural atoms. The wavelength is set to λ = 1.5406 Å (copper Kα₁) throughout.

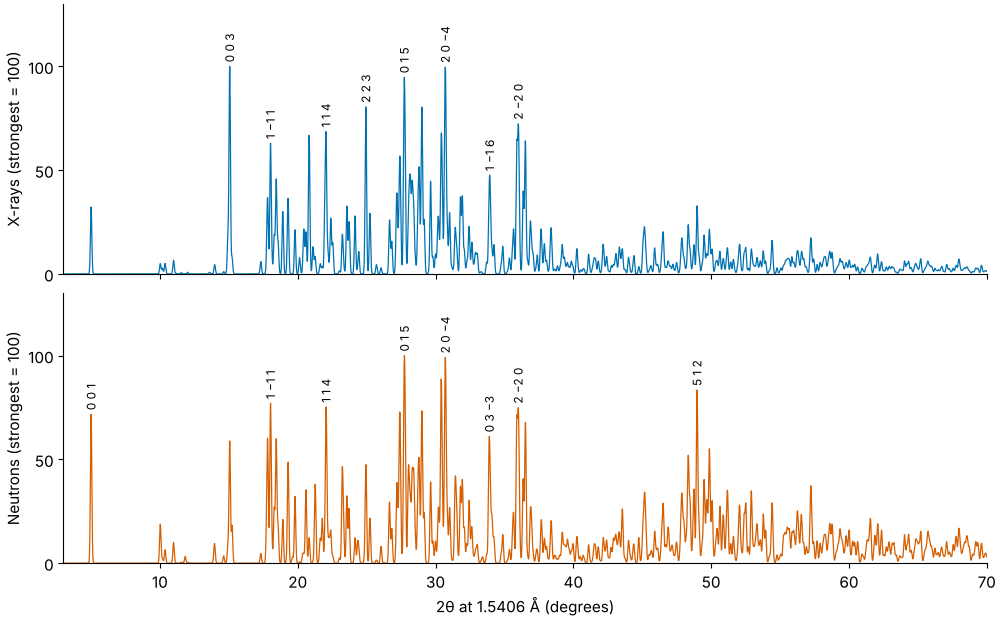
The calculated powder pattern of S7, for X-rays (top) and neutrons (bottom). Lines are given a full width of 0.12°, and some strong peaks are labelled, in the conventional cell of S7, by the reflection that adds the most at their top.

### Polymorph S7

DFT's static cell, in P1, has a = 9.839, b = 9.958 and c = 17.742 Å, with α = 89.3°, β = 84.0° and γ = 60.8°. No thermal expansion could be calculated for it, so that cell is used, and a warm sample's lines would shift.

#### Thermal motion

An atom of mass m has U = Σ E·e·e*/(m·ω²), averaged over the mesh's wave vectors and summed over the branches, where E is a mode's energy with its zero-point part and e the atom's part of its eigenvector. These come from the learned potential's harmonic phonons, on a mesh of 10×10×4. A finite mesh misses a little of the longest waves' motion. At 300 K the distinct sites have the following, in Å², with B = 8π²U for the mean.

| Element and Wyckoff letter | x | y | z | Least U | Middle | Greatest | Mean U | B |
| --- | --- | --- | --- | --- | --- | --- | --- | --- |
| Ge a | 0.3437 | 0.7337 | 0.7384 | 0.0310 | 0.0347 | 0.0406 | 0.0354 | 2.80 |
| Ge a | 0.6709 | 0.7043 | 0.3754 | 0.0271 | 0.0355 | 0.0382 | 0.0336 | 2.65 |
| Ge a | 0.0320 | 0.3726 | 0.6605 | 0.0360 | 0.0428 | 0.1166 | 0.0651 | 5.14 |
| Ge a | 0.0345 | 0.0386 | 0.2606 | 0.0311 | 0.0346 | 0.0406 | 0.0354 | 2.80 |
| Ge a | 0.3463 | 0.4001 | 0.3380 | 0.0360 | 0.0428 | 0.1163 | 0.0650 | 5.14 |
| Ge a | 0.7078 | 0.0669 | 0.6230 | 0.0271 | 0.0355 | 0.0382 | 0.0336 | 2.65 |
| Br a | 0.7006 | 0.6917 | 0.2462 | 0.0272 | 0.0497 | 0.0565 | 0.0445 | 3.51 |
| Br a | 0.3754 | 0.7344 | 0.6084 | 0.0370 | 0.0494 | 0.0654 | 0.0506 | 4.00 |
| Br a | 0.8648 | 0.2786 | 0.2256 | 0.0299 | 0.0510 | 0.0851 | 0.0553 | 4.37 |
| Br a | 0.1017 | 0.2247 | 0.5511 | 0.0607 | 0.0933 | 0.2292 | 0.1277 | 10.08 |
| Br a | 0.2374 | 0.3980 | 0.6916 | 0.0392 | 0.0735 | 0.2059 | 0.1062 | 8.39 |
| Br a | 0.0027 | 0.0376 | 0.3905 | 0.0370 | 0.0494 | 0.0654 | 0.0506 | 4.00 |
| Br a | 0.0875 | 0.8095 | 0.7774 | 0.0291 | 0.0480 | 0.0823 | 0.0531 | 4.19 |
| Br a | 0.8366 | 0.7791 | 0.4165 | 0.0321 | 0.0501 | 0.0888 | 0.0570 | 4.50 |
| Br a | 0.1409 | 0.3751 | 0.3065 | 0.0392 | 0.0734 | 0.2054 | 0.1060 | 8.37 |
| Br a | 0.5582 | 0.1663 | 0.3528 | 0.0407 | 0.0799 | 0.2332 | 0.1179 | 9.31 |
| Br a | 0.5417 | 0.9926 | 0.5819 | 0.0321 | 0.0502 | 0.0889 | 0.0571 | 4.50 |
| Br a | 0.6491 | 0.3012 | 0.5765 | 0.0313 | 0.0593 | 0.1119 | 0.0675 | 5.33 |
| Br a | 0.9636 | 0.8988 | 0.5798 | 0.0366 | 0.0406 | 0.0779 | 0.0517 | 4.08 |
| Br a | 0.2766 | 0.5470 | 0.4477 | 0.0607 | 0.0934 | 0.2287 | 0.1276 | 10.07 |
| Br a | 0.6777 | 0.0799 | 0.7523 | 0.0272 | 0.0497 | 0.0566 | 0.0445 | 3.51 |
| Br a | 0.4154 | 0.5194 | 0.2410 | 0.0474 | 0.0646 | 0.1919 | 0.1013 | 8.00 |
| Br a | 0.0491 | 0.5412 | 0.0843 | 0.0277 | 0.0286 | 0.0425 | 0.0329 | 2.60 |
| Br a | 0.0889 | 0.0872 | 0.0483 | 0.0282 | 0.0300 | 0.0386 | 0.0323 | 2.55 |
| Br a | 0.5777 | 0.0354 | 0.1026 | 0.0295 | 0.0321 | 0.0547 | 0.0387 | 3.06 |
| Br a | 0.6275 | 0.5657 | 0.0710 | 0.0268 | 0.0317 | 0.0411 | 0.0332 | 2.62 |
| Br a | 0.2887 | 0.6863 | 0.9505 | 0.0282 | 0.0300 | 0.0387 | 0.0323 | 2.55 |
| Br a | 0.7506 | 0.2071 | 0.9276 | 0.0268 | 0.0317 | 0.0411 | 0.0332 | 2.62 |
| Br a | 0.7999 | 0.7383 | 0.8965 | 0.0295 | 0.0321 | 0.0547 | 0.0387 | 3.06 |
| Br a | 0.3290 | 0.2316 | 0.9143 | 0.0277 | 0.0287 | 0.0425 | 0.0329 | 2.60 |
| Br a | 0.2906 | 0.9634 | 0.2216 | 0.0291 | 0.0479 | 0.0821 | 0.0530 | 4.19 |
| Br a | 0.9762 | 0.8594 | 0.2139 | 0.0331 | 0.0514 | 0.0893 | 0.0579 | 4.57 |
| Br a | 0.9631 | 0.2535 | 0.7578 | 0.0474 | 0.0646 | 0.1924 | 0.1015 | 8.01 |
| Br a | 0.4152 | 0.8724 | 0.4188 | 0.0366 | 0.0406 | 0.0779 | 0.0517 | 4.08 |
| Br a | 0.4026 | 0.9125 | 0.7849 | 0.0331 | 0.0514 | 0.0892 | 0.0579 | 4.57 |
| Br a | 0.5130 | 0.4935 | 0.7733 | 0.0300 | 0.0511 | 0.0849 | 0.0553 | 4.37 |
| Br a | 0.7297 | 0.4701 | 0.4222 | 0.0313 | 0.0592 | 0.1121 | 0.0675 | 5.33 |
| Br a | 0.8196 | 0.6059 | 0.6456 | 0.0407 | 0.0798 | 0.2333 | 0.1180 | 9.31 |
| Ba a | 0.4480 | 0.8893 | 0.9838 | 0.0201 | 0.0243 | 0.0707 | 0.0384 | 3.03 |
| Ba a | 0.4295 | 0.3843 | 0.0445 | 0.0211 | 0.0239 | 0.0484 | 0.0311 | 2.46 |
| Ba a | 0.9484 | 0.3888 | 0.9540 | 0.0211 | 0.0239 | 0.0484 | 0.0311 | 2.46 |
| Ba a | 0.9297 | 0.8840 | 0.0153 | 0.0202 | 0.0243 | 0.0705 | 0.0383 | 3.02 |

| T (K) | Mean U of Ge | Mean U of Br | Mean U of Ba |
| --- | --- | --- | --- |
| 0 | 0.0026 | 0.0040 | 0.0024 |
| 100 | 0.0153 | 0.0218 | 0.0118 |
| 200 | 0.0299 | 0.0430 | 0.0232 |
| 300 | 0.0447 | 0.0642 | 0.0347 |
| 400 | 0.0595 | 0.0856 | 0.0463 |
| 600 | 0.0891 | 0.1282 | 0.0693 |
| 900 | 0.1336 | 0.1923 | 0.1039 |

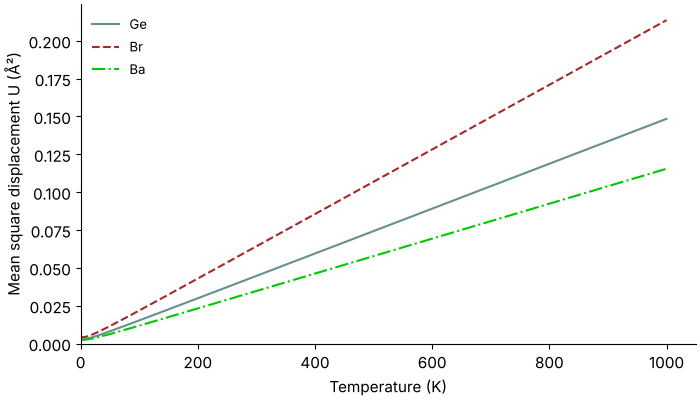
The harmonic mean square displacement along one direction in S7, averaged over directions and over each element's atoms. What remains at 0 K is zero-point motion.

#### The strongest X-ray line, worked through

For 0 0 3, d = 5.8759 Å, so 2θ = 15.07° and sin θ/λ = 0.0851 per Å. Each element's sum is over its atoms in the calculated cell of 42, and holds their phases and thermal factors.

| Element | f (electrons) | Sum, real part | Imaginary part |
| --- | --- | --- | --- |
| Ge | 30.14 | 3.630 | −0.050 |
| Br | 33.09 | 0.206 | −0.021 |
| Ba | 52.11 | 3.117 | −0.033 |

Adding f times each sum gives |F| = 278.7 electrons. The line's strength is |F|² times the number of equivalent reflections, 2, times the Lorentz and polarisation factor (1 + cos²2θ)/(sin²θ·cos θ) = 113.4. Neutrons have the same form without the factor 1 + cos²2θ.

#### Lines

From 2θ = 3.1° to 70°, 803 distinct reflections reach 1% of the strongest for X-rays or for neutrons. These are the 150 strongest. Reflections that overlap are listed apart.

| h k l | d (Å) | 2θ (°) | Equivalents | X-ray F (electrons) | X-ray strength (strongest = 100) | Neutron F (fm) | Neutron strength (strongest = 100) |
| --- | --- | --- | --- | --- | --- | --- | --- |
| 0 0 1 | 17.6277 | 5.01 | 2 | 52.3 | 32.5 | 17.4 | 95.5 |
| 0 0 2 | 8.8138 | 10.03 | 2 | 41.2 | 5.0 | 17.7 | 24.9 |
| 1 0 1 | 8.0429 | 10.99 | 2 | 52.3 | 6.7 | 14.2 | 13.2 |
| 1 1 −2 | 5.9271 | 14.93 | 2 | 111.4 | 16.3 | 17.1 | 10.5 |
| 0 0 3 | 5.8759 | 15.07 | 2 | 278.7 | 100.0 | 46.9 | 77.9 |
| 1 0 −2 | 5.8121 | 15.23 | 2 | 80.3 | 8.1 | 26.3 | 23.9 |
| 1 −1 0 | 4.9859 | 17.78 | 2 | 111.3 | 11.4 | 28.1 | 20.2 |
| 0 1 −3 | 4.9716 | 17.83 | 2 | 163.9 | 24.5 | 45.3 | 52.2 |
| 1 −1 1 | 4.9172 | 18.03 | 2 | 263.9 | 62.1 | 63.4 | 100.0 |
| 2 1 1 | 4.8458 | 18.29 | 2 | 145.5 | 18.3 | 37.8 | 34.6 |
| 1 2 1 | 4.8077 | 18.44 | 2 | 230.8 | 45.3 | 57.5 | 78.6 |
| 1 2 −1 | 4.7731 | 18.57 | 2 | 131.1 | 14.4 | 30.7 | 22.1 |
| −1 1 1 | 4.6864 | 18.92 | 2 | 154.4 | 19.2 | 33.2 | 25.0 |
| 2 1 −1 | 4.5936 | 19.31 | 2 | 196.9 | 30.0 | 51.5 | 57.6 |
| 2 1 2 | 4.4793 | 19.80 | 2 | 170.8 | 21.4 | 45.5 | 42.8 |
| 0 2 0 | 4.3409 | 20.44 | 2 | 176.2 | 21.4 | 15.6 | 4.7 |
| 1 2 −2 | 4.3088 | 20.60 | 2 | 172.7 | 20.2 | 49.5 | 47.0 |
| 2 0 0 | 4.2660 | 20.81 | 2 | 182.2 | 22.0 | 16.3 | 5.0 |
| 0 2 −1 | 4.2600 | 20.84 | 2 | 188.3 | 23.5 | 21.0 | 8.3 |
| 2 2 0 | 4.2591 | 20.84 | 2 | 159.4 | 16.8 | 13.8 | 3.5 |
| 2 2 1 | 4.2058 | 21.11 | 2 | 142.5 | 13.1 | 6.7 | 0.8 |
| −1 1 2 | 4.1785 | 21.25 | 2 | 90.8 | 5.2 | 37.1 | 24.9 |
| 0 2 1 | 4.1714 | 21.28 | 2 | 75.6 | 3.6 | 40.1 | 28.9 |
| 2 2 −1 | 4.0772 | 21.78 | 2 | 73.7 | 3.3 | 40.6 | 28.3 |
| 2 0 −1 | 4.0436 | 21.96 | 2 | 206.4 | 25.2 | 26.8 | 12.2 |
| 1 1 4 | 4.0275 | 22.05 | 2 | 316.8 | 59.0 | 64.4 | 69.6 |
| 2 0 2 | 4.0214 | 22.09 | 2 | 90.6 | 4.8 | 44.3 | 32.8 |
| 0 2 −2 | 3.9660 | 22.40 | 2 | 195.3 | 21.7 | 24.2 | 9.5 |
| 2 2 2 | 3.9412 | 22.54 | 2 | 162.0 | 14.7 | 16.8 | 4.6 |
| 0 2 2 | 3.8263 | 23.23 | 2 | 86.7 | 4.0 | 41.2 | 25.8 |
| 1 2 3 | 3.8241 | 23.24 | 2 | 166.6 | 14.6 | 46.4 | 32.7 |
| 1 1 −4 | 3.8099 | 23.33 | 2 | 82.9 | 3.6 | 36.2 | 19.7 |
| 1 2 −3 | 3.7724 | 23.56 | 2 | 252.9 | 32.7 | 53.9 | 42.9 |
| 1 0 −4 | 3.7473 | 23.72 | 2 | 219.1 | 24.2 | 48.9 | 34.8 |
| 2 0 −2 | 3.6809 | 24.16 | 2 | 240.7 | 28.1 | 34.0 | 16.3 |
| 0 2 −3 | 3.5695 | 24.93 | 2 | 245.5 | 27.4 | 33.5 | 14.9 |
| 2 2 3 | 3.5656 | 24.95 | 2 | 351.9 | 56.2 | 61.4 | 49.8 |
| 0 0 5 | 3.5255 | 25.24 | 2 | 257.6 | 29.4 | 47.2 | 28.8 |
| 2 2 −3 | 3.3422 | 26.65 | 2 | 184.4 | 13.4 | 52.7 | 32.3 |
| 1 1 5 | 3.3387 | 26.68 | 2 | 185.7 | 13.6 | 25.6 | 7.6 |
| 2 0 −3 | 3.2811 | 27.16 | 2 | 206.8 | 16.2 | 27.1 | 8.3 |
| 1 −2 0 | 3.2747 | 27.21 | 2 | 233.3 | 20.6 | 53.8 | 32.4 |
| 2 −1 1 | 3.2565 | 27.36 | 2 | 193.8 | 14.0 | 44.0 | 21.5 |
| 2 0 4 | 3.2535 | 27.39 | 2 | 178.0 | 11.8 | 50.7 | 28.4 |
| 2 −1 0 | 3.2502 | 27.42 | 2 | 280.9 | 29.4 | 64.0 | 45.2 |
| 2 3 0 | 3.2441 | 27.47 | 2 | 202.8 | 15.2 | 44.9 | 22.2 |
| 3 1 1 | 3.2182 | 27.70 | 2 | 199.7 | 14.5 | 45.9 | 22.8 |
| 0 1 5 | 3.2162 | 27.71 | 2 | 376.3 | 51.5 | 74.6 | 60.2 |
| 1 3 1 | 3.2113 | 27.76 | 2 | 155.9 | 8.8 | 38.7 | 16.2 |
| 2 3 1 | 3.2105 | 27.76 | 2 | 221.6 | 17.8 | 51.3 | 28.4 |
| 3 2 1 | 3.2062 | 27.80 | 2 | 284.1 | 29.2 | 64.1 | 44.1 |
| 1 1 −5 | 3.1820 | 28.02 | 2 | 216.9 | 16.7 | 64.2 | 43.7 |
| −1 2 1 | 3.1758 | 28.07 | 2 | 168.3 | 10.0 | 43.9 | 20.3 |
| 2 2 4 | 3.1722 | 28.11 | 2 | 242.3 | 20.7 | 33.9 | 12.1 |
| 0 2 −4 | 3.1649 | 28.17 | 2 | 264.8 | 24.6 | 47.4 | 23.5 |
| 1 −2 2 | 3.1502 | 28.31 | 2 | 331.3 | 38.2 | 70.5 | 51.7 |
| −2 1 1 | 3.1394 | 28.41 | 2 | 264.5 | 24.1 | 57.5 | 34.1 |
| 1 0 −5 | 3.1361 | 28.44 | 2 | 136.1 | 6.4 | 46.1 | 21.9 |
| 3 1 2 | 3.1264 | 28.53 | 2 | 137.7 | 6.5 | 38.4 | 15.1 |
| 3 2 2 | 3.1065 | 28.71 | 2 | 253.2 | 21.6 | 61.1 | 37.8 |
| 3 1 −1 | 3.0957 | 28.82 | 2 | 365.1 | 44.6 | 73.1 | 53.8 |
| 2 3 2 | 3.0795 | 28.97 | 2 | 257.3 | 21.9 | 56.6 | 31.8 |
| 1 3 −2 | 3.0745 | 29.02 | 2 | 445.4 | 65.4 | 86.9 | 74.9 |
| 1 3 2 | 3.0585 | 29.17 | 2 | 280.9 | 25.7 | 56.8 | 31.6 |
| 1 −1 5 | 3.0118 | 29.64 | 2 | 303.6 | 29.0 | 53.8 | 27.6 |
| 2 3 −2 | 3.0106 | 29.65 | 2 | 221.1 | 15.4 | 50.5 | 24.3 |
| −1 2 2 | 2.9950 | 29.81 | 2 | 162.6 | 8.2 | 38.2 | 13.8 |
| 2 −1 3 | 2.9765 | 30.00 | 2 | 175.4 | 9.5 | 38.9 | 14.1 |
| 1 −2 3 | 2.9594 | 30.17 | 2 | 221.2 | 14.8 | 42.4 | 16.6 |
| −2 1 2 | 2.9527 | 30.24 | 2 | 213.3 | 13.7 | 44.6 | 18.2 |
| 0 0 6 | 2.9379 | 30.40 | 2 | 418.4 | 52.2 | 104.9 | 100.0 |
| 3 2 3 | 2.9309 | 30.47 | 2 | 341.4 | 34.6 | 69.1 | 43.1 |
| 3 1 −2 | 2.9123 | 30.67 | 2 | 465.7 | 63.5 | 94.3 | 79.5 |
| 2 0 −4 | 2.9061 | 30.74 | 2 | 458.0 | 61.1 | 97.3 | 84.2 |
| 1 2 5 | 2.8959 | 30.85 | 2 | 253.9 | 18.6 | 50.8 | 22.8 |
| 2 0 5 | 2.8815 | 31.01 | 2 | 265.0 | 20.1 | 41.0 | 14.7 |
| 1 0 6 | 2.8794 | 31.03 | 2 | 162.1 | 7.5 | 41.1 | 14.8 |
| 3 0 0 | 2.8440 | 31.43 | 2 | 258.6 | 18.6 | 71.2 | 43.3 |
| 1 1 6 | 2.8375 | 31.50 | 2 | 82.8 | 1.9 | 42.3 | 15.2 |
| 3 3 1 | 2.8337 | 31.55 | 2 | 185.3 | 9.5 | 47.1 | 18.8 |
| 2 2 5 | 2.8113 | 31.80 | 2 | 367.1 | 36.5 | 75.8 | 47.9 |
| 0 2 −5 | 2.7993 | 31.94 | 2 | 351.5 | 33.1 | 75.1 | 46.7 |
| 0 3 −2 | 2.7871 | 32.09 | 2 | 205.8 | 11.2 | 51.6 | 21.9 |
| 3 3 2 | 2.7579 | 32.44 | 2 | 257.9 | 17.3 | 64.7 | 33.7 |
| 3 1 4 | 2.7407 | 32.65 | 2 | 227.4 | 13.2 | 44.9 | 16.0 |
| 0 3 −3 | 2.6440 | 33.88 | 2 | 328.1 | 25.4 | 88.8 | 58.5 |
| 1 −1 6 | 2.6393 | 33.94 | 2 | 294.8 | 20.4 | 57.0 | 24.0 |
| 1 3 −4 | 2.6365 | 33.98 | 2 | 284.0 | 18.9 | 58.5 | 25.2 |
| 3 3 3 | 2.6275 | 34.10 | 2 | 156.7 | 5.7 | 52.2 | 20.0 |
| 1 3 4 | 2.6165 | 34.24 | 2 | 242.3 | 13.5 | 44.1 | 14.2 |
| 2 3 −4 | 2.5701 | 34.88 | 2 | 243.2 | 13.1 | 50.6 | 18.0 |
| 1 2 −6 | 2.5150 | 35.67 | 2 | 205.1 | 8.9 | 47.4 | 15.1 |
| 2 −2 1 | 2.5004 | 35.89 | 2 | 467.0 | 45.4 | 98.2 | 64.3 |
| 2 2 6 | 2.4991 | 35.91 | 2 | 249.7 | 13.0 | 55.2 | 20.3 |
| 2 −2 0 | 2.4929 | 36.00 | 2 | 460.9 | 43.9 | 96.2 | 61.4 |
| 2 4 0 | 2.4888 | 36.06 | 2 | 325.1 | 21.8 | 61.5 | 25.0 |
| 2 4 1 | 2.4691 | 36.36 | 2 | 408.4 | 33.8 | 85.6 | 47.7 |
| 4 2 1 | 2.4581 | 36.52 | 2 | 506.0 | 51.3 | 112.8 | 82.3 |
| −1 1 6 | 2.4354 | 36.88 | 2 | 325.8 | 20.8 | 67.5 | 28.9 |
| 2 3 5 | 2.4299 | 36.97 | 2 | 235.0 | 10.8 | 59.0 | 22.0 |
| 2 4 −2 | 2.3866 | 37.66 | 2 | 266.8 | 13.3 | 52.5 | 16.8 |
| −2 2 2 | 2.3432 | 38.38 | 2 | 266.4 | 12.7 | 51.2 | 15.5 |
| 4 2 −2 | 2.2968 | 39.19 | 2 | 255.5 | 11.2 | 53.9 | 16.5 |
| 3 3 −5 | 2.1414 | 42.17 | 2 | 267.5 | 10.4 | 53.3 | 14.2 |
| 0 4 2 | 2.0857 | 43.35 | 2 | 258.3 | 9.1 | 52.8 | 13.3 |
| 1 −2 7 | 2.0753 | 43.58 | 2 | 222.9 | 6.7 | 62.8 | 18.6 |
| 3 1 −6 | 2.0564 | 44.00 | 2 | 237.0 | 7.4 | 54.3 | 13.7 |
| 2 3 7 | 2.0237 | 44.75 | 2 | 163.7 | 3.4 | 60.1 | 16.2 |
| 4 0 4 | 2.0107 | 45.05 | 2 | 315.7 | 12.5 | 63.8 | 18.1 |
| 0 4 3 | 2.0067 | 45.15 | 2 | 346.9 | 15.0 | 72.2 | 23.1 |
| 3 3 −6 | 1.9757 | 45.89 | 2 | 315.0 | 11.9 | 65.7 | 18.6 |
| 3 3 7 | 1.9510 | 46.51 | 2 | 294.0 | 10.1 | 68.4 | 19.7 |
| −1 1 8 | 1.9504 | 46.53 | 2 | 256.2 | 7.7 | 57.6 | 13.9 |
| −2 1 7 | 1.8985 | 47.87 | 2 | 350.7 | 13.5 | 89.9 | 32.4 |
| 1 −1 9 | 1.8827 | 48.30 | 2 | 265.8 | 7.6 | 65.6 | 17.0 |
| 4 −1 1 | 1.8811 | 48.35 | 2 | 344.7 | 12.7 | 102.5 | 41.4 |
| 1 5 1 | 1.8765 | 48.47 | 2 | 248.1 | 6.5 | 73.8 | 21.4 |
| 4 5 0 | 1.8666 | 48.75 | 2 | 264.2 | 7.3 | 77.8 | 23.5 |
| 4 5 1 | 1.8660 | 48.76 | 2 | 213.0 | 4.8 | 65.5 | 16.7 |
| 1 5 −2 | 1.8593 | 48.95 | 2 | 189.0 | 3.7 | 68.3 | 18.0 |
| 5 4 1 | 1.8590 | 48.96 | 2 | 229.1 | 5.5 | 71.0 | 19.4 |
| 5 1 2 | 1.8580 | 48.99 | 2 | 444.8 | 20.5 | 128.1 | 63.2 |
| 1 5 2 | 1.8409 | 49.47 | 2 | 237.1 | 5.7 | 58.2 | 12.8 |
| 4 −1 3 | 1.8406 | 49.48 | 2 | 313.0 | 9.9 | 88.9 | 29.9 |
| −4 1 1 | 1.8388 | 49.53 | 2 | 211.4 | 4.5 | 60.2 | 13.7 |
| 1 3 −8 | 1.8342 | 49.66 | 2 | 283.5 | 8.1 | 96.7 | 35.2 |
| 1 2 9 | 1.8312 | 49.75 | 2 | 220.6 | 4.9 | 66.5 | 16.6 |
| −1 4 2 | 1.8273 | 49.87 | 2 | 261.0 | 6.8 | 81.4 | 24.7 |
| 5 4 −1 | 1.8270 | 49.87 | 2 | 346.1 | 11.9 | 103.3 | 39.9 |
| −2 2 6 | 1.8203 | 50.07 | 2 | 305.7 | 9.2 | 92.8 | 32.0 |
| 3 3 8 | 1.8011 | 50.64 | 2 | 182.9 | 3.2 | 68.3 | 17.0 |
| 0 4 −6 | 1.7847 | 51.14 | 2 | 268.3 | 6.8 | 77.0 | 21.3 |
| 2 4 7 | 1.7825 | 51.21 | 2 | 271.2 | 6.9 | 84.5 | 25.5 |
| 1 5 −4 | 1.7542 | 52.09 | 2 | 291.5 | 7.7 | 68.5 | 16.3 |
| 3 2 9 | 1.7453 | 52.38 | 2 | 290.9 | 7.5 | 86.4 | 25.7 |
| 1 −2 9 | 1.7413 | 52.51 | 2 | 305.0 | 8.2 | 87.7 | 26.4 |
| 3 1 −8 | 1.7293 | 52.90 | 2 | 292.0 | 7.4 | 97.1 | 32.0 |
| 2 1 10 | 1.7161 | 53.34 | 2 | 271.2 | 6.3 | 68.8 | 15.9 |
| 2 0 10 | 1.6980 | 53.96 | 2 | 252.0 | 5.3 | 76.2 | 19.1 |
| 4 5 5 | 1.6847 | 54.42 | 2 | 233.9 | 4.5 | 63.0 | 12.8 |
| 3 0 −8 | 1.6541 | 55.51 | 2 | 219.8 | 3.8 | 69.1 | 15.0 |
| 4 3 −7 | 1.6491 | 55.69 | 2 | 249.2 | 4.8 | 64.2 | 12.9 |
| 5 1 −4 | 1.6448 | 55.85 | 2 | 282.0 | 6.1 | 64.6 | 13.0 |
| 6 3 2 | 1.6343 | 56.24 | 2 | 200.5 | 3.0 | 64.2 | 12.7 |
| 2 −4 2 | 1.6326 | 56.30 | 2 | 299.6 | 6.8 | 69.7 | 14.9 |
| 5 0 5 | 1.6086 | 57.22 | 2 | 231.5 | 3.9 | 66.1 | 13.1 |
| 5 5 −3 | 1.6073 | 57.27 | 2 | 279.6 | 5.7 | 68.5 | 14.0 |
| 1 5 6 | 1.5735 | 58.62 | 2 | 263.0 | 4.8 | 66.6 | 12.8 |
| −4 2 2 | 1.5697 | 58.78 | 2 | 302.0 | 6.3 | 69.3 | 13.8 |
| 0 6 0 | 1.4470 | 64.33 | 2 | 294.0 | 4.9 | 76.9 | 14.9 |

### Limits

As a test, six supercells were drawn from the harmonic phonons' own distribution of displacements, with zero-point motion. This is the rms force that the harmonic constants miss in them, as a share of the whole, at the first of 100, 300 and 600 K where it passes 40%. The test's supercell is smaller than the phonons', and has harmonic constants of its own. A large share need not shift an element's mean frequency much.

| T (K) | All atoms of S7 | Ge | Br | Ba |
| --- | --- | --- | --- | --- |
| 300 | 53% | 35% | 60% | 43% |

Texture, absorption, anomalous scattering and diffuse scattering are left out. No thermal expansion could be calculated for S7, so its cell is the static one, and a warm sample's lines would shift. In S7 53% of the rms force at 300 K isn't harmonic, so its values at that temperature and above are rough. No separate long-range electric term is added to the phonons, so the splitting of longitudinal from transverse optical modes is missing at Γ and rough near it.

## Local structure and the atoms' vibrations of polymorph S7

The phonons here are calculated in the learned interatomic potential that was used for the structure search.

Total scattering and X-ray absorption fine structure see distances between atoms, blurred by vibration. Neighbours tend to move together, so the blur is less than their separate motions would give. For two atoms joined by the unit vector d, the mean square relative displacement is σ² = d·U₁·d + d·U₂·d − 2⟨(d·u₁)(d·u₂)⟩, where U is an atom's own mean square displacement and the last term is summed over all the phonons with their phases.

### Polymorph S7

The phonons are the learned potential's, from a supercell of 1176 atoms and a mesh of 10×10×4 wave vectors. Distances are those of its static structure, with no thermal expansion.

#### Near contacts

Each row is a set of contacts that symmetry makes equal, in the first shell of its two elements. Two elements are listed if their shortest distance is within 1.25 times the larger of their nearest-neighbour distances. A shell ends at the widest gap in their distances that begins within 1.35 times the shortest. σ² is in Å². The last column is the share of the two atoms' separate motion at 300 K that their moving together removes.

| Pair | Length (Å) | In the primitive cell | σ² at 20 K | σ² at 100 K | σ² at 200 K | σ² at 300 K | σ² at 450 K | σ² at 600 K | Correlation |
| --- | --- | --- | --- | --- | --- | --- | --- | --- | --- |
| Ge–Br | 2.259 | 2 | 0.0014 | 0.0014 | 0.0017 | 0.0022 | 0.0030 | 0.0038 | 97% |
| Ge–Br | 2.261 | 2 | 0.0014 | 0.0014 | 0.0017 | 0.0022 | 0.0030 | 0.0039 | 97% |
| Ge–Br | 2.262 | 2 | 0.0014 | 0.0014 | 0.0017 | 0.0022 | 0.0030 | 0.0038 | 97% |
| Ge–Br | 2.262 | 2 | 0.0014 | 0.0014 | 0.0017 | 0.0022 | 0.0030 | 0.0039 | 98% |
| Ge–Br | 2.263 | 2 | 0.0014 | 0.0014 | 0.0017 | 0.0022 | 0.0030 | 0.0039 | 98% |
| Ge–Br | 2.264 | 2 | 0.0014 | 0.0014 | 0.0017 | 0.0022 | 0.0030 | 0.0038 | 97% |
| Ge–Br | 2.264 | 2 | 0.0014 | 0.0014 | 0.0017 | 0.0022 | 0.0030 | 0.0039 | 96% |
| Ge–Br | 2.267 | 2 | 0.0014 | 0.0014 | 0.0017 | 0.0022 | 0.0030 | 0.0039 | 99% |
| Ge–Br | 2.272 | 2 | 0.0014 | 0.0015 | 0.0018 | 0.0023 | 0.0031 | 0.0040 | 97% |
| Ge–Br | 2.277 | 2 | 0.0014 | 0.0015 | 0.0018 | 0.0023 | 0.0032 | 0.0041 | 97% |
| Ge–Br | 2.288 | 2 | 0.0015 | 0.0015 | 0.0019 | 0.0025 | 0.0034 | 0.0044 | 98% |
| Ge–Br | 2.289 | 2 | 0.0015 | 0.0015 | 0.0019 | 0.0024 | 0.0034 | 0.0044 | 96% |
| Ba–Br | 3.162 | 2 | 0.0027 | 0.0041 | 0.0071 | 0.0103 | 0.0153 | 0.0202 | 82% |
| Ba–Br | 3.167 | 2 | 0.0028 | 0.0041 | 0.0072 | 0.0104 | 0.0154 | 0.0204 | 82% |
| Ba–Br | 3.185 | 2 | 0.0029 | 0.0044 | 0.0077 | 0.0112 | 0.0165 | 0.0219 | 81% |
| Ba–Br | 3.223 | 2 | 0.0030 | 0.0048 | 0.0084 | 0.0123 | 0.0182 | 0.0241 | 81% |
| Ba–Br | 3.234 | 2 | 0.0031 | 0.0049 | 0.0087 | 0.0127 | 0.0188 | 0.0250 | 77% |
| Ba–Br | 3.236 | 2 | 0.0033 | 0.0054 | 0.0097 | 0.0143 | 0.0212 | 0.0281 | 79% |
| Ba–Br | 3.238 | 2 | 0.0033 | 0.0054 | 0.0097 | 0.0142 | 0.0210 | 0.0280 | 79% |
| Ba–Br | 3.247 | 2 | 0.0033 | 0.0054 | 0.0098 | 0.0143 | 0.0212 | 0.0282 | 85% |
| Ba–Br | 3.250 | 2 | 0.0032 | 0.0053 | 0.0095 | 0.0139 | 0.0207 | 0.0275 | 74% |
| Ba–Br | 3.263 | 2 | 0.0034 | 0.0057 | 0.0103 | 0.0151 | 0.0225 | 0.0299 | 77% |
| Ba–Br | 3.264 | 2 | 0.0034 | 0.0057 | 0.0102 | 0.0150 | 0.0223 | 0.0297 | 75% |
| Ba–Br | 3.274 | 2 | 0.0034 | 0.0058 | 0.0104 | 0.0152 | 0.0226 | 0.0301 | 71% |
| Ba–Br | 3.603 | 2 | 0.0059 | 0.0166 | 0.0321 | 0.0479 | 0.0716 | 0.0953 | 59% |
| Ba–Br | 3.832 | 2 | 0.0169 | 0.0705 | 0.1398 | 0.2093 | 0.3137 | 0.4182 | 11% |

Where a shell is narrow, a measurement sees its thermal σ² and the static variance of its lengths added together. By kind, and split at any gap of over 0.2 Å, these are:

| Pair | Contacts in the primitive cell | Mean length (Å) | Static variance (Å²) | Thermal σ² at 20 K (Å²) | At 300 K | Range of lengths (Å) | Range of σ² at 300 K |
| --- | --- | --- | --- | --- | --- | --- | --- |
| Ge–Br | 24 | 2.269 | 0.0001 | 0.0014 | 0.0022 | 2.259 to 2.289 | 0.0022 to 0.0025 |
| Ba–Br from 3.16 Å | 24 | 3.229 | 0.0013 | 0.0031 | 0.0132 | 3.162 to 3.274 | 0.0103 to 0.0152 |
| Ba–Br from 3.60 Å | 2 | 3.603 | 0.0000 | 0.0059 | 0.0479 | 3.603 to 3.603 | 0.0479 to 0.0479 |
| Ba–Br from 3.83 Å | 2 | 3.832 | 0.0000 | 0.0169 | 0.2093 | 3.832 to 3.832 | 0.2093 to 0.2093 |

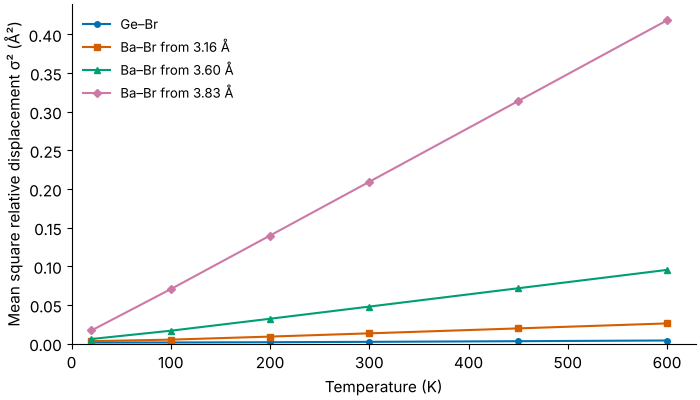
The mean σ² of each kind of near contact in S7. A stiff bond has a small value that rises slowly.

#### Pair distribution

Every pair within 13.5 Å adds a Gaussian of variance σ² at its distance. With ρᵢⱼ(r) the pairs of two elements per Å and per atom, each counted from both of its atoms, ρ the atoms per Å³ and w an element's weight, G(r) = Σ wᵢ·wⱼ·ρᵢⱼ(r)/(⟨w⟩²·r) − 4πr·ρ. Here ρ = 1/35.745. For X-rays w is taken as the atomic number, and for neutrons it is the natural element's scattering length in pymatgen's table. At 300 K, in 1/Å²:

| r (Å) | X-rays | neutrons |
| --- | --- | --- |
| 1.20 | −0.42 | −0.42 |
| 1.30 | −0.46 | −0.46 |
| 1.40 | −0.49 | −0.49 |
| 1.50 | −0.53 | −0.53 |
| 1.60 | −0.56 | −0.56 |
| 1.70 | −0.60 | −0.60 |
| 1.80 | −0.63 | −0.63 |
| 1.90 | −0.67 | −0.67 |
| 2.00 | −0.70 | −0.70 |
| 2.10 | −0.73 | −0.73 |
| 2.20 | 0.53 | 1.08 |
| 2.30 | 1.96 | 3.13 |
| 2.40 | −0.75 | −0.71 |
| 2.50 | −0.88 | −0.88 |
| 2.60 | −0.91 | −0.91 |
| 2.70 | −0.95 | −0.95 |
| 2.80 | −0.98 | −0.98 |
| 2.90 | −0.97 | −0.99 |
| 3.00 | −0.72 | −0.88 |
| 3.10 | 0.03 | −0.49 |
| 3.20 | 0.74 | −0.11 |
| 3.30 | 0.55 | −0.13 |
| 3.40 | 0.03 | −0.24 |
| 3.50 | 0.16 | 0.15 |
| 3.60 | 1.06 | 1.20 |
| 3.70 | 1.77 | 1.98 |
| 3.80 | 1.37 | 1.57 |
| 3.90 | 0.63 | 0.79 |
| 4.00 | 0.24 | 0.39 |
| 4.10 | 0.06 | 0.21 |
| 4.20 | −0.09 | 0.08 |
| 4.30 | −0.21 | −0.03 |
| 4.40 | −0.30 | −0.11 |
| 4.50 | −0.38 | −0.19 |
| 4.60 | −0.43 | −0.27 |
| 4.70 | −0.44 | −0.37 |
| 4.80 | −0.38 | −0.46 |
| 4.90 | −0.26 | −0.52 |
| 5.00 | −0.16 | −0.55 |
| 5.10 | −0.17 | −0.57 |
| 5.20 | −0.28 | −0.56 |
| 5.30 | −0.37 | −0.49 |
| 5.40 | −0.35 | −0.35 |
| 5.50 | −0.23 | −0.14 |
| 5.60 | −0.07 | 0.08 |
| 5.70 | 0.08 | 0.28 |
| 5.80 | 0.20 | 0.43 |
| 5.90 | 0.30 | 0.52 |
| 6.00 | 0.39 | 0.58 |
| 6.10 | 0.45 | 0.60 |
| 6.20 | 0.49 | 0.58 |
| 6.30 | 0.46 | 0.51 |
| 6.40 | 0.35 | 0.36 |
| 6.50 | 0.17 | 0.15 |
| 6.60 | −0.02 | −0.05 |
| 6.70 | −0.15 | −0.19 |
| 6.80 | −0.22 | −0.25 |
| 6.90 | −0.22 | −0.25 |
| 7.00 | −0.16 | −0.19 |
| 7.10 | −0.05 | −0.09 |
| 7.20 | 0.06 | 0.02 |
| 7.30 | 0.15 | 0.11 |
| 7.40 | 0.20 | 0.18 |
| 7.50 | 0.21 | 0.21 |
| 7.60 | 0.20 | 0.22 |
| 7.70 | 0.17 | 0.21 |
| 7.80 | 0.13 | 0.16 |
| 7.90 | 0.05 | 0.07 |
| 8.00 | −0.04 | −0.05 |

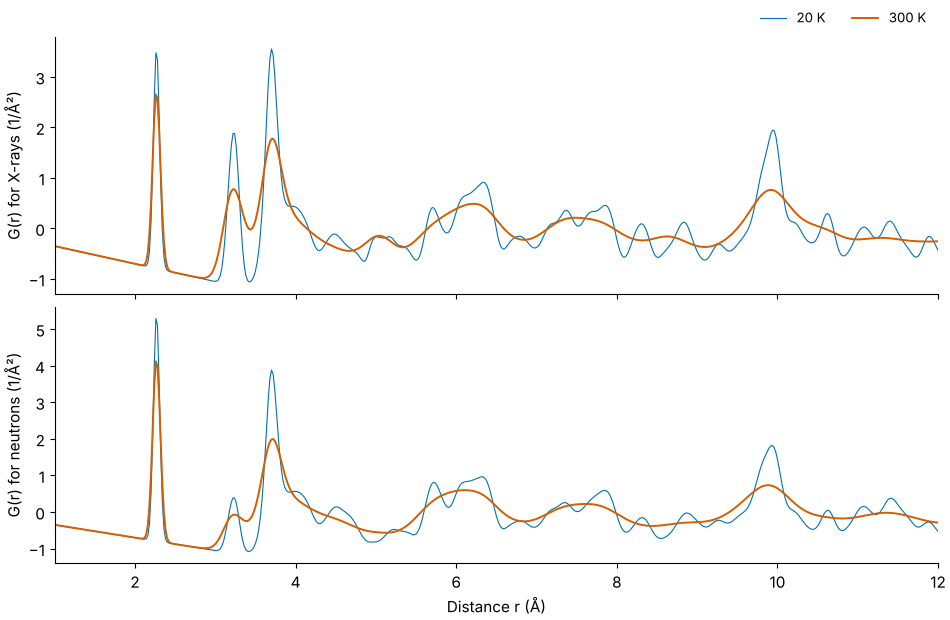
The reduced pair distribution function of S7 at 20 and 300 K, weighted for X-rays and for neutrons. The peaks' widths come from harmonic vibration alone, with no instrument's blur.

#### Kinetic energies and isotopes

An atom's kinetic energy K is half of its share of every mode's energy, and its mean force constant is its mass times its mean square angular frequency. K exceeds the classical 3kT/2 by an amount that, when hot, goes as the force constant over the mass, so among one element's sites the stiffest draws the heavy isotopes most. Modes too soft to count elsewhere are given their classical energy here. For a nominal isotope one unit heavier than the element's mean mass m, whether or not it has one, ln β = (K/kT − 3/2)/(m + 1), to first order in the mass. For the first site below at 300 K that is (43.805/25.852 − 1.5)/(72.63 + 1) = 2.64×10⁻³. Between two phases at equilibrium the difference of their 1000 ln β is the vibrational part of the fractionation, per thousand. In the heaviest elements the nucleus's size matters more.

| Element | Atoms | Nearest neighbour (Å) | K at 20 K (meV) | K at 300 K | K at 600 K | Force constant (N/m) | 1000 ln β at 300 K | At 600 K |
| --- | --- | --- | --- | --- | --- | --- | --- | --- |
| Ge | 2 | 2.259 | 21.673 | 43.805 | 80.144 | 301 | 2.64 | 0.68 |
| Ge | 2 | 2.262 | 21.872 | 43.896 | 80.193 | 307 | 2.69 | 0.69 |
| Ge | 2 | 2.262 | 21.738 | 43.853 | 80.169 | 304 | 2.67 | 0.69 |
| Br | 2 | 2.264 | 10.355 | 40.259 | 78.312 | 96 | 0.71 | 0.18 |
| Br | 2 | 2.277 | 10.235 | 40.210 | 78.286 | 93 | 0.68 | 0.17 |
| Br | 2 | 2.259 | 10.462 | 40.295 | 78.331 | 99 | 0.73 | 0.19 |
| Br | 2 | 2.267 | 9.622 | 40.163 | 78.263 | 90 | 0.66 | 0.17 |
| Br | 2 | 2.262 | 9.810 | 40.213 | 78.289 | 94 | 0.69 | 0.18 |
| Br | 2 | 2.261 | 10.457 | 40.282 | 78.324 | 98 | 0.72 | 0.18 |
| Br | 2 | 2.262 | 10.351 | 40.285 | 78.326 | 98 | 0.72 | 0.18 |
| Br | 2 | 2.263 | 9.697 | 40.192 | 78.279 | 92 | 0.68 | 0.17 |
| Br | 2 | 2.264 | 10.113 | 40.253 | 78.310 | 96 | 0.71 | 0.18 |
| Br | 2 | 2.272 | 10.291 | 40.223 | 78.293 | 94 | 0.69 | 0.18 |
| Br | 2 | 2.288 | 9.810 | 40.134 | 78.247 | 88 | 0.65 | 0.17 |
| Br | 2 | 3.236 | 8.031 | 39.370 | 77.853 | 38 | 0.28 | 0.07 |
| Br | 2 | 3.162 | 9.321 | 39.598 | 77.968 | 52 | 0.39 | 0.10 |
| Br | 2 | 3.223 | 8.021 | 39.373 | 77.854 | 38 | 0.28 | 0.07 |
| Br | 2 | 3.238 | 8.134 | 39.383 | 77.860 | 38 | 0.29 | 0.07 |
| Br | 2 | 2.289 | 10.069 | 40.159 | 78.260 | 90 | 0.66 | 0.17 |
| Ba | 2 | 3.167 | 7.865 | 39.408 | 77.872 | 69 | 0.18 | 0.04 |
| Ba | 2 | 3.162 | 7.700 | 39.374 | 77.855 | 65 | 0.17 | 0.04 |

### Limits

As a test, six supercells were drawn from the harmonic phonons' own distribution of displacements, with zero-point motion. This is the rms force that the harmonic constants miss in them, as a share of the whole, at the first of 100, 300 and 600 K where it passes 40%. The test's supercell is smaller than the phonons', and has harmonic constants of its own. A large share need not shift an element's mean frequency much.

| T (K) | All atoms of S7 | Ge | Br | Ba |
| --- | --- | --- | --- | --- |
| 300 | 53% | 35% | 60% | 43% |

The motion is harmonic, so the peaks are symmetric. These values have no error bar of their own. In S7 53% of the rms force at 300 K isn't harmonic, so its values at that temperature and above are rough. No separate long-range electric term is added to the phonons, so the splitting of longitudinal from transverse optical modes is missing at Γ and rough near it.

## Optical properties of Ba2Ge3Br16 in polymorph S7

It is one ordered structure, in space group P1.

#### Set-up

The cell has 42 atoms, and these vectors in Å, which fix the axes x, y and z and all fractional coordinates: a₁ = (9.8389, -0.0103, 0.0081); a₂ = (4.8711, 8.6856, -0.0159); a₃ = (1.8257, -0.7594, 17.6310). The ground state is that of r²SCAN+rVV10 in VASP, at 600 eV on a 2×2×1 mesh, with 348 valence electrons.

```
       N       E                     dE             d eps       ncg     rms          rms(c)
DAV:   1    -0.657087013920E+03   -0.65709E+03   -0.77864E+00  2128   0.128E+01    0.171E+00
DAV:   2    -0.657096262945E+03   -0.92490E-02   -0.96774E-01  2776   0.543E+00    0.150E+00
DAV:   3    -0.657089852639E+03    0.64103E-02   -0.11068E-01  2848   0.124E+00    0.111E+00
DAV:   4    -0.657079039984E+03    0.10813E-01   -0.22878E-02  2712   0.774E-01    0.606E-01
DAV:   5    -0.657075945334E+03    0.30946E-02   -0.15529E-02  2728   0.417E-01    0.155E-01
DAV:   6    -0.657075663735E+03    0.28160E-03   -0.57941E-03  2712   0.217E-01    0.650E-02
DAV:   7    -0.657075451945E+03    0.21179E-03   -0.46664E-04  2560   0.796E-02    0.465E-02
DAV:   8    -0.657075377669E+03    0.74276E-04   -0.20143E-04  2144   0.457E-02    0.163E-02
DAV:   9    -0.657075370725E+03    0.69446E-05   -0.11581E-04  1872   0.312E-02
   1 F= -.65707537E+03 E0= -.65707537E+03  d E =-.537390E-18
```

Its density was then held while many empty bands were found on other meshes. ε₂ is the sum of the squared dipoles of all the vertical transitions at each energy, broadened by Gaussians of 0.1 eV, since tetrahedra need too much memory in so large a cell. This treats electrons and holes as independent, so it has no excitons, no local fields and no transitions that need a phonon. These are the optical run's main settings.

```
ENCUT = 600
NBANDS = 586
ISMEAR = 0
SIGMA = 0.1
METAGGA = R2SCAN
LUSE_VDW = True
BPARAM = 11.95
CPARAM = 0.0093
ICHARG = 11
LOPTICS = True
OMEGAMAX = 120
NEDOS = 12001
CSHIFT = 1e-06
```

#### Convergence

On the 2×2×1 mesh VASP's real part begins with the static tensor:

```
  frequency dependent      REAL DIELECTRIC FUNCTION (independent particle, no local field effects) density-density
     E(ev)        X           Y           Z
    0.000000    3.643409    3.615176    3.602757
```

On the 3×3×2 mesh VASP's real part begins with the static tensor:

```
  frequency dependent      REAL DIELECTRIC FUNCTION (independent particle, no local field effects) density-density
     E(ev)        X           Y           Z
    0.000000    3.636358    3.608956    3.592831
```

| Mesh | Distinct points | Bands | Complete to (eV) | Least direct gap (eV) | ε₁(0) along x | Along y | Along z | Mean |
| --- | --- | --- | --- | --- | --- | --- | --- | --- |
| 2×2×1 | 4 | 592 | 24.04 | 2.725 | 3.643 | 3.615 | 3.602 | 3.620 |
| 3×3×2 | 10 | 592 | 23.99 | 2.725 | 3.636 | 3.609 | 3.592 | 3.612 |

A run is complete up to its top band's lowest level, measured from the valence top. VASP rounds the number of bands up to suit its processors, so two meshes can have unlike numbers. The finer mesh is the one used from here on. As a check, the static limit was also summed directly from the dipoles at the mesh's points, as ε = 1 + (8π e²/V) Σ w r²/ΔE, where r² is the squared dipole as a mean over x, y and z, with e² = 14.400 eV Å, V = 1507.29 Å³ and w each point's weight with its spins. That gives 3.612, against 3.613 from VASP. Up to 21 eV, where both runs are complete, this sum is 3.582 on the coarser mesh and 3.575 on the finer. The table shows how this sum and the oscillator strengths build up with the transitions' energy.

| Up to (eV) | ε₁(0) so far | Electrons' worth of strength |
| --- | --- | --- |
| 3 | 1.015 | 0.14 |
| 4 | 1.210 | 2.91 |
| 5 | 1.350 | 5.84 |
| 6 | 1.424 | 8.42 |
| 7 | 1.943 | 33.16 |
| 8 | 2.326 | 56.36 |
| 9 | 2.504 | 70.30 |
| 10 | 2.779 | 97.63 |
| 12 | 3.126 | 142.26 |
| 14 | 3.310 | 176.14 |
| 16 | 3.413 | 201.07 |
| 18 | 3.503 | 229.66 |
| 20 | 3.560 | 251.60 |
| 22 | 3.586 | 264.13 |
| 24 | 3.599 | 271.81 |
| 26 | 3.606 | 276.21 |
| 28 | 3.608 | 277.74 |
| 30 | 3.609 | 278.58 |
| all | 3.612 | 283.82 |

A complete set of bands would give about the cell's 348 electrons, so 64 are missing, all in transitions above 23.99 eV. One electron's strength at the energy ΔE adds (4π e² ħ²/mV)/ΔE² = 0.91 eV²/ΔE² to the static permittivity. So the permittivity here is too low, by at most 64 × 0.91/23.99² = 0.10, and by less as far as those transitions lie higher.

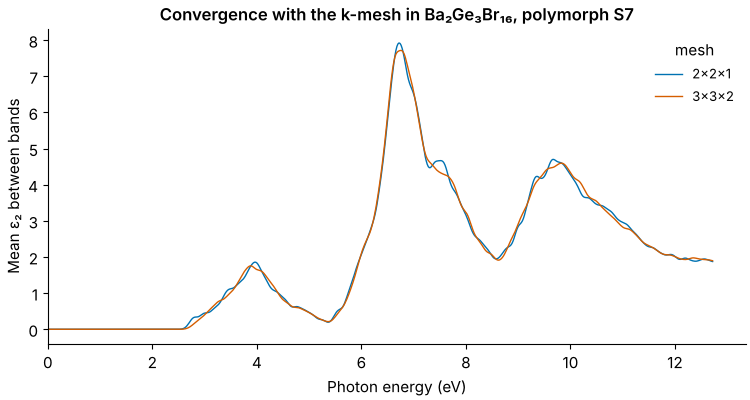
The mean ε₂ of transitions between bands on each k-mesh, as calculated, with no shift and no further smoothing.

#### The gap

The band edges were sought on the finer mesh and in a further run at the held density, at Γ and at the band edges' own points. These are VASP's levels in eV round the gap, where the edges and the least direct gap lie.

```
 k-point     2 :       0.3333    0.3333    0.0000
  band No.  band energies     occupation
    173      -0.8696      2.00000
    174      -0.7992      2.00000
    175       1.9807      0.00000
    176       2.0672      0.00000
 k-point     1 :       0.0000    0.0000    0.0000
  band No.  band energies     occupation
    173      -0.8981      2.00000
    174      -0.8303      2.00000
    175       1.8945      0.00000
    176       2.0017      0.00000
```

So r²SCAN+rVV10 has the valence top at (0.333, 0.333, 0) and the conduction bottom at Γ, and its gap is 1.8945 − (-0.7992) = 2.694 eV. The least direct gap is 2.725 eV, at Γ.

A semilocal functional tends to make gaps too narrow, so the levels were calculated again in the hybrid HSE06. A gap needs fewer k-points than a spectrum does. It was run at 500 eV on a 2×2×1 mesh, with the band edges' own points added at no weight where the mesh lacks them. r²SCAN was run first with the same settings and no rVV10, to give the starting orbitals and a gap to compare with.

```
 k-point     4 :       0.5000    0.5000    0.0000
  band No.  band energies     occupation
    173      -0.8576      2.00000
    174      -0.7856      2.00000
    175       2.0147      0.00000
    176       2.0980      0.00000
 k-point     1 :       0.0000    0.0000    0.0000
  band No.  band energies     occupation
    173      -0.8864      2.00000
    174      -0.8188      2.00000
    175       1.9158      0.00000
    176       2.0156      0.00000
```

Its gap is 1.9158 − (-0.7856) = 2.701 eV, and its least direct gap among these few points 2.735 eV. The hybrid then took these settings and cycles.

```
ENCUT = 500
NBANDS = 192
GGA = PE
LHFCALC = True
HFSCREEN = 0.20787
PRECFOCK = Fast
```

```
       N       E                     dE             d eps       ncg     rms          rms(c)
DAV:   1    -0.168301746141E+03   -0.16830E+03   -0.71500E+00  2480   0.133E+01    0.330E+00
DAV:   2    -0.168370564190E+03   -0.68818E-01   -0.46723E-01  2816   0.270E+00    0.201E+00
DAV:   3    -0.168373079157E+03   -0.25150E-02   -0.40489E-02  3648   0.103E+00    0.166E+00
DAV:   4    -0.168372755421E+03    0.32374E-03   -0.36562E-03  1984   0.251E-01    0.124E+00
DAV:   5    -0.168372809314E+03   -0.53893E-04   -0.12886E-03  1280   0.173E-01    0.925E-01
DAV:   6    -0.168372937402E+03   -0.12809E-03   -0.64799E-04  1200   0.185E-01    0.693E-01
DAV:   7    -0.168373072275E+03   -0.13487E-03   -0.64601E-04  1200   0.168E-01
   1 F= -.16837307E+03 E0= -.16837307E+03  d E =-.240539E-28
```

These are its levels at every point that was run.

```
 k-point     1 :       0.0000    0.0000    0.0000
  band No.  band energies     occupation
    173      -1.3411      2.00000
    174      -1.2727      2.00000
    175       2.2564      0.00000
    176       2.3996      0.00000
 k-point     2 :       0.5000    0.0000    0.0000
  band No.  band energies     occupation
    173      -1.2871      2.00000
    174      -1.2721      2.00000
    175       2.3911      0.00000
    176       2.4866      0.00000
 k-point     3 :       0.0000    0.5000    0.0000
  band No.  band energies     occupation
    173      -1.3451      2.00000
    174      -1.2665      2.00000
    175       2.4213      0.00000
    176       2.4435      0.00000
 k-point     4 :       0.5000    0.5000    0.0000
  band No.  band energies     occupation
    173      -1.3157      2.00000
    174      -1.2387      2.00000
    175       2.3911      0.00000
    176       2.4893      0.00000
 k-point     5 :       0.3333    0.3333    0.0000
  band No.  band energies     occupation
    173      -1.3152      2.00000
    174      -1.2403      2.00000
    175       2.3663      0.00000
    176       2.4665      0.00000
```

The valence top lies at (0.5, 0.5, 0) and the conduction bottom at Γ, so the gap is 2.2564 − (-1.2387) = 3.495 eV. Among these points the least direct gap is 3.529 eV, at Γ. At the same settings the hybrid thus changes the gap by +0.794 eV. Those settings, with no rVV10, a lower cutoff and fewer points, take the gap from r²SCAN+rVV10's 2.694 to 2.701 eV, which no error bar here covers. Against the gap of the spectrum's own bands, HSE06's lies 3.4951 − 2.6937 = 0.8014 eV higher. Moving all their empty levels up by that puts their least direct gap at 2.725 + 0.801 = 3.53 eV.

For an error bar both were run again on a 1×1×1 mesh. First r²SCAN, then HSE06:

```
 k-point     2 :       0.3333    0.3333    0.0000
  band No.  band energies     occupation
    173      -0.8559      2.00000
    174      -0.7864      2.00000
    175       1.9993      0.00000
    176       2.0824      0.00000
 k-point     1 :       0.0000    0.0000    0.0000
  band No.  band energies     occupation
    173      -0.8850      2.00000
    174      -0.8170      2.00000
    175       1.9195      0.00000
    176       2.0181      0.00000
```

```
 k-point     2 :       0.3333    0.3333    0.0000
  band No.  band energies     occupation
    173      -1.3131      2.00000
    174      -1.2383      2.00000
    175       2.3696      0.00000
    176       2.4692      0.00000
 k-point     1 :       0.0000    0.0000    0.0000
  band No.  band energies     occupation
    173      -1.3442      2.00000
    174      -1.2795      2.00000
    175       2.2713      0.00000
    176       2.4099      0.00000
```

Here the gaps are 1.9195 − (-0.7864) = 2.706 eV and 2.2713 − (-1.2383) = 3.510 eV, so the hybrid's change is +0.804 eV. HSE06's gaps on the two meshes differ by |3.4951 − 3.5096| = 0.0145 eV.

Heavy atoms' orbitals make up part of the band edges, so r²SCAN was also run with spinors and spin–orbit coupling, self-consistently on a 2×2×1 mesh with the band edges' own points added. Without the coupling it gave edges that are already printed above. These are the edges with it, where each level holds one electron.

```
 k-point     1 :       0.0000    0.0000    0.0000
  band No.  band energies     occupation
    345      -0.8087      1.00000
    346      -0.8087      1.00000
    347      -0.7271      1.00000
    348      -0.7271      1.00000
    349       1.9259      0.00000
    350       1.9259      0.00000
    351       2.0259      0.00000
    352       2.0260      0.00000
```

The gap goes from 1.9158 − (-0.7856) = 2.701 eV to 1.9259 − (-0.7271) = 2.653 eV, a change of -0.048 eV. Added to HSE06's gap, that gives 3.45 eV. The spectrum below leaves the coupling out.

#### Which transitions are allowed

A transition's oscillator strength along an axis is f = ΔE |r|² / (ħ²/2m), with r the dipole between its two states, read from VASP's file WAVEDER. It is added up over degenerate levels, for one spin. ħ²/2m is 3.810 eV Å². Here and below, physical constants are CODATA's. V1 is the highest filled band and C1 the lowest empty one. Here a transition counts as allowed if f reaches 0.05 along some axis, as forbidden if it stays under 0.001, and as weak in between. These are the lowest at the points of the further run, among those from at most the 11 highest filled bands to at most the 7 lowest empty ones, with r²SCAN+rVV10's own energies.

At Γ:

| ΔE (eV) | From | To | r² along x, y, z (Å²) | f along x | f along y | f along z | Kind |
| --- | --- | --- | --- | --- | --- | --- | --- |
| 2.725 | V1 (Br p 98%) | C1 (Br p 55% and Ge s 33%) | 0.0999, 0.0017, 0.1431 | 0.0714 | 0.0012 | 0.1023 | allowed |
| 2.793 | V2 (Br p 98%) | C1 (Br p 55% and Ge s 33%) | 0.0389, 0.0237, 0.5307 | 0.0285 | 0.0174 | 0.3890 | allowed |
| 2.809 | V3 (Br p 98%) | C1 (Br p 55% and Ge s 33%) | 0.0000, 0.0000, 0.0001 | 0.0000 | 0.0000 | 0.0001 | forbidden |
| 2.832 | V1 (Br p 98%) | C2 (Br p 56% and Ge s 36%) | 0.0000, 0.0000, 0.0000 | 0.0000 | 0.0000 | 0.0000 | forbidden |
| 2.900 | V2 (Br p 98%) | C2 (Br p 56% and Ge s 36%) | 0.0000, 0.0000, 0.0000 | 0.0000 | 0.0000 | 0.0000 | forbidden |
| 2.906 | V4 (Br p 97%) | C1 (Br p 55% and Ge s 33%) | 0.0000, 0.0003, 0.2449 | 0.0000 | 0.0003 | 0.1868 | allowed |
| 2.917 | V3 (Br p 98%) | C2 (Br p 56% and Ge s 36%) | 0.0303, 0.0013, 0.0038 | 0.0232 | 0.0010 | 0.0029 | weak |
| 2.953 | V5 (Br p 98%) | C1 (Br p 55% and Ge s 33%) | 0.0000, 0.0000, 0.0001 | 0.0000 | 0.0000 | 0.0001 | forbidden |
| 2.988 | V6 (Br p 97%) | C1 (Br p 55% and Ge s 33%) | 0.0438, 0.3515, 0.0005 | 0.0344 | 0.2756 | 0.0003 | allowed |
| 2.999 | V1 (Br p 98%) | C3 (Br p 58% and Ge s 35%) | 0.0100, 0.0021, 0.0108 | 0.0078 | 0.0016 | 0.0085 | weak |
| 3.006 | V1 (Br p 98%) | C4 (Br p 59% and Ge s 34%) | 0.0001, 0.0000, 0.0002 | 0.0001 | 0.0000 | 0.0001 | forbidden |
| 3.013 | V4 (Br p 97%) | C2 (Br p 56% and Ge s 36%) | 0.0000, 0.0000, 0.0000 | 0.0000 | 0.0000 | 0.0000 | forbidden |

At (0.333, 0.333, 0):

| ΔE (eV) | From | To | r² along x, y, z (Å²) | f along x | f along y | f along z | Kind |
| --- | --- | --- | --- | --- | --- | --- | --- |
| 2.780 | V1 (Br p 98%) | C1 (Br p 56% and Ge s 35%) | 0.0019, 0.0025, 0.0524 | 0.0014 | 0.0018 | 0.0382 | weak |
| 2.850 | V2 (Br p 98%) | C1 (Br p 56% and Ge s 35%) | 0.0017, 0.0021, 0.0635 | 0.0013 | 0.0016 | 0.0475 | weak |
| 2.866 | V1 (Br p 98%) | C2 (Br p 58% and Ge s 34%) | 0.0030, 0.0069, 0.0083 | 0.0023 | 0.0052 | 0.0062 | weak |
| 2.937 | V2 (Br p 98%) | C2 (Br p 58% and Ge s 34%) | 0.0006, 0.0014, 0.0002 | 0.0005 | 0.0011 | 0.0001 | weak |
| 2.956 | V3 (Br p 97%) | C1 (Br p 56% and Ge s 35%) | 0.0000, 0.0023, 0.0490 | 0.0000 | 0.0018 | 0.0380 | weak |
| 2.962 | V1 (Br p 98%) | C3 (Br p 58% and Ge s 34%) | 0.0034, 0.0078, 0.0033 | 0.0026 | 0.0061 | 0.0025 | weak |
| 2.973 | V4 (Br p 97%) | C1 (Br p 56% and Ge s 35%) | 0.0033, 0.0039, 0.0584 | 0.0026 | 0.0030 | 0.0455 | weak |
| 2.976 | V1 (Br p 98%) | C4 (Br p 59% and Ge s 34%) | 0.0038, 0.0041, 0.0028 | 0.0030 | 0.0032 | 0.0022 | weak |
| 3.032 | V2 (Br p 98%) | C3 (Br p 58% and Ge s 34%) | 0.0010, 0.0074, 0.0078 | 0.0008 | 0.0059 | 0.0062 | weak |
| 3.042 | V3 (Br p 97%) | C2 (Br p 58% and Ge s 34%) | 0.0004, 0.0003, 0.0023 | 0.0003 | 0.0003 | 0.0018 | weak |
| 3.047 | V2 (Br p 98%) | C4 (Br p 59% and Ge s 34%) | 0.0488, 0.0068, 0.0107 | 0.0391 | 0.0055 | 0.0085 | weak |
| 3.057 | V5 (Br p 97%) | C1 (Br p 56% and Ge s 35%) | 0.0000, 0.0278, 0.0014 | 0.0000 | 0.0223 | 0.0011 | weak |

The lowest transition, at Γ, goes from Br p 98% to Br p 55% and Ge s 33%. It is allowed, with f = 0.102 along z.

#### The spectrum

These are rows of VASP's imaginary part, every 0.1 eV and then every 0.5, on the 3×3×2 mesh, from just under the gap, before any shift.

```
  frequency dependent IMAGINARY DIELECTRIC FUNCTION (independent particle, no local field effects) density-density
     E(ev)      X         Y         Z
    2.500000    0.000155    0.000005    0.000255
    2.600000    0.005499    0.000359    0.011714
    2.700000    0.038081    0.006836    0.114366
    2.800000    0.117142    0.043559    0.313991
    2.900000    0.205189    0.158230    0.449990
    3.000000    0.279697    0.311817    0.602277
    3.100000    0.404346    0.374057    0.868146
    3.200000    0.494055    0.511807    1.062959
    3.300000    0.559825    0.618135    1.210527
    3.400000    0.689608    0.730977    1.220332
    3.500000    1.003221    0.893320    1.145746
    3.600000    1.219781    1.101517    1.265018
    3.700000    1.498768    1.380788    1.481511
    3.800000    1.962391    1.629940    1.424835
    3.900000    2.180427    1.765604    1.316435
    4.000000    1.927030    1.855488    1.179162
    4.100000    1.699245    1.902093    1.175472
    4.200000    1.582330    1.629563    1.060951
    4.300000    1.491497    1.243417    0.943681
    4.400000    1.068872    1.098744    0.867030
    4.500000    0.763561    0.921400    0.772640
    4.600000    0.675501    0.701773    0.749134
    4.700000    0.619175    0.525346    0.701610
    4.800000    0.572190    0.451456    0.767164
    4.900000    0.458493    0.420377    0.705587
    5.000000    0.361238    0.416496    0.601614
    5.100000    0.292663    0.396558    0.438726
    5.200000    0.258654    0.284294    0.326594
    5.300000    0.244142    0.185678    0.264116
    5.400000    0.221096    0.207556    0.235411
    5.500000    0.314300    0.355280    0.363131
    5.600000    0.530072    0.439533    0.618755
    5.700000    0.735204    0.629312    0.934152
    5.800000    1.079342    1.015081    1.318863
    5.900000    1.505367    1.465706    1.808903
    6.000000    1.996783    1.993747    2.290260
    6.100000    2.379650    2.340198    2.665548
    6.200000    2.938312    2.660715    2.945420
    6.300000    3.857023    3.209461    3.572995
    6.400000    4.558634    4.783244    4.335955
    6.500000    5.707907    6.991199    5.009266
    6.600000    8.021807    7.509083    6.202094
    6.700000    8.437827    7.871993    6.799441
    6.800000    8.204809    7.856400    6.889436
    6.900000    7.447278    7.080331    6.983382
    7.000000    6.747517    6.639107    6.360550
    7.100000    6.158061    5.838444    5.311515
    7.200000    5.434664    4.729636    4.744500
    7.300000    4.978698    4.484554    4.439066
    7.400000    4.754616    4.559465    4.095266
    7.500000    4.498067    4.510378    4.029843
    7.600000    4.307772    4.540540    3.987781
    7.700000    4.025506    4.409792    4.063548
    7.800000    3.671047    4.016074    3.953981
    7.900000    3.254879    3.591017    3.564696
    8.000000    3.087821    3.366561    3.268253
    8.100000    2.731571    2.999701    2.934545
    8.200000    2.346428    2.647553    2.659987
    8.300000    2.065703    2.489905    2.467937
    8.400000    2.020159    2.270513    2.151064
    8.500000    1.997235    2.174692    1.990348
    8.600000    1.973684    1.936927    1.828093
    8.700000    2.119215    1.929354    1.898276
    8.800000    2.377214    2.393844    2.030357
    8.900000    2.650035    2.832195    2.270041
    9.000000    3.052464    3.092682    2.606382
    9.100000    3.299558    3.504151    2.906793
    9.200000    3.447357    3.921899    3.327233
    9.300000    3.840582    4.038290    3.989851
    9.400000    4.090096    4.049647    4.312509
    9.500000    4.274510    4.237303    4.511079
    9.600000    4.484163    4.287963    4.621258
    9.700000    4.568964    4.386645    4.560165
    9.800000    4.669376    4.592532    4.501742
    9.900000    4.627458    4.464440    4.523188
   10.000000    4.481541    4.159010    4.359380
   10.100000    4.494737    3.962856    4.021315
   10.200000    4.252727    3.969437    3.867080
   10.300000    3.733871    3.870291    3.731675
   10.400000    3.566869    3.765839    3.536787
   10.500000    3.581266    3.548827    3.490615
   10.600000    3.441632    3.331063    3.372435
   10.700000    3.245777    3.243461    3.232552
   10.800000    3.055599    3.167469    3.113039
   10.900000    2.928835    2.976608    2.995544
   11.000000    2.828680    2.828641    2.821250
   11.100000    2.764274    2.867985    2.693982
   11.200000    2.709026    2.750523    2.627408
   11.300000    2.570165    2.546412    2.507101
   11.400000    2.364499    2.456236    2.348079
   11.500000    2.329372    2.349086    2.267761
   11.600000    2.295313    2.213287    2.200845
   11.700000    2.165694    2.092309    2.142811
   11.800000    2.082908    2.023385    2.098870
   11.900000    2.074377    2.027757    2.067929
   12.000000    2.010580    1.982076    2.032475
   12.100000    1.903275    1.895289    2.042269
   12.200000    1.826789    1.841442    2.120924
   12.300000    1.883719    1.842809    2.167509
   12.400000    1.926140    1.842087    2.129741
   12.500000    1.920986    1.832893    2.057030
   12.600000    1.895853    1.840275    2.047336
   12.700000    1.906072    1.814893    2.004350
   13.000000    1.902188    1.826913    1.990905
   13.500000    1.784945    1.764299    2.005455
   14.000000    1.610176    1.676125    1.578676
   14.500000    1.309583    1.392945    1.374214
   15.000000    1.134212    1.177433    1.213831
   15.500000    1.012120    1.083955    1.066533
   16.000000    0.926010    0.983171    1.050954
   16.500000    1.097188    1.114238    1.333001
   17.000000    1.263513    1.239601    1.363661
   17.500000    1.228046    1.243296    1.248012
   18.000000    1.175696    1.162909    1.578754
   18.500000    1.073018    1.042493    0.910243
   19.000000    0.907025    0.866475    0.822788
   19.500000    0.615316    0.604184    0.578850
   20.000000    0.560328    0.551584    0.502250
   20.500000    0.475922    0.477279    0.477241
   21.000000    0.452043    0.438293    0.404124
   21.500000    0.372088    0.380081    0.379393
   22.000000    0.302830    0.307403    0.308404
   22.500000    0.259167    0.268398    0.264604
   23.000000    0.235954    0.229973    0.242531
   23.500000    0.204839    0.212471    0.219451
```

Every transition under 30 eV was moved up by the 0.801 eV that brings the gap to HSE06's, with its dipole kept, and ε₁ was found again. That takes the mean static permittivity from 3.61 to 3.36, with principal values from 3.34 to 3.39.

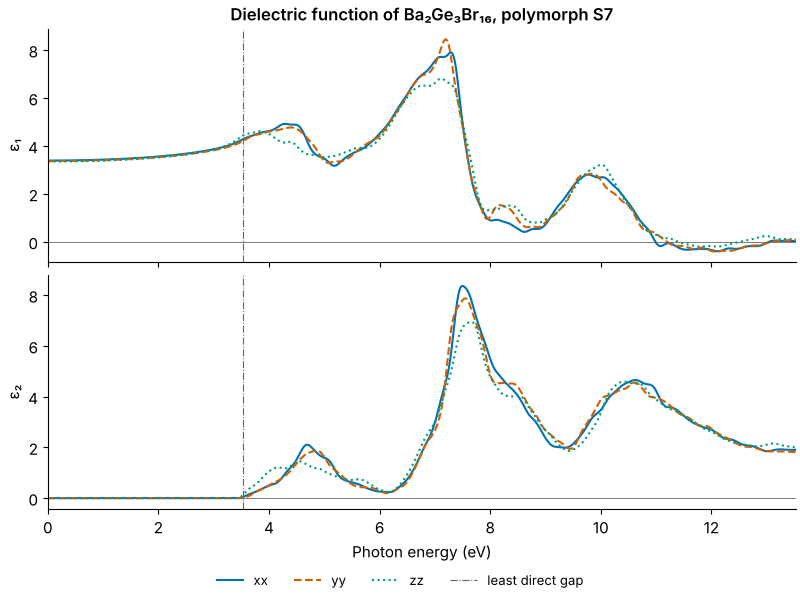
The real (top) and imaginary (bottom) diagonal parts of the dielectric tensor from independent transitions in r²SCAN+rVV10, moved up by 0.80 eV to HSE06's gap, smoothed by 0.05 eV.

The table gives the tensor that results, in the axes above, each value as a mean over 0.02 eV. The complex index is n + ik = √ε, the absorption coefficient is α = 4πk/λ, and the reflectance face on is |(√ε − 1)/(√ε + 1)|². In the table n, k and α are those of the mean of the tensor's diagonal, and R is the mean over its three principal polarisations.

| Energy (eV) | ε₁ xx | ε₁ yy | ε₁ zz | ε₁ xy | ε₁ xz | ε₁ yz | ε₂ xx | ε₂ yy | ε₂ zz | ε₂ xy | ε₂ xz | ε₂ yz | n | k | α (1/µm) | R (%) |
| --- | --- | --- | --- | --- | --- | --- | --- | --- | --- | --- | --- | --- | --- | --- | --- | --- |
| 0.0 | 3.39 | 3.36 | 3.34 | 0.00 | 0.00 | 0.00 | 0.00 | 0.00 | 0.00 | 0.00 | 0.00 | 0.00 | 1.834 | 0.000 | 0.00 | 8.7 |
| 0.5 | 3.40 | 3.37 | 3.35 | 0.00 | 0.00 | 0.00 | 0.00 | 0.00 | 0.00 | 0.00 | 0.00 | 0.00 | 1.837 | 0.000 | 0.00 | 8.7 |
| 1.0 | 3.42 | 3.40 | 3.38 | 0.00 | -0.01 | 0.00 | 0.00 | 0.00 | 0.00 | 0.00 | 0.00 | 0.00 | 1.845 | 0.000 | 0.00 | 8.8 |
| 1.5 | 3.48 | 3.45 | 3.44 | 0.00 | -0.01 | 0.00 | 0.00 | 0.00 | 0.00 | 0.00 | 0.00 | 0.00 | 1.858 | 0.000 | 0.00 | 9.0 |
| 2.0 | 3.55 | 3.53 | 3.52 | 0.00 | -0.01 | 0.00 | 0.00 | 0.00 | 0.00 | 0.00 | 0.00 | 0.00 | 1.880 | 0.000 | 0.00 | 9.3 |
| 2.5 | 3.67 | 3.64 | 3.64 | 0.01 | -0.01 | 0.00 | 0.00 | 0.00 | 0.00 | 0.00 | 0.00 | 0.00 | 1.911 | 0.000 | 0.00 | 9.8 |
| 2.6 | 3.70 | 3.67 | 3.68 | 0.01 | -0.01 | 0.00 | 0.00 | 0.00 | 0.00 | 0.00 | 0.00 | 0.00 | 1.919 | 0.000 | 0.00 | 9.9 |
| 2.7 | 3.74 | 3.70 | 3.71 | 0.01 | -0.01 | 0.00 | 0.00 | 0.00 | 0.00 | 0.00 | 0.00 | 0.00 | 1.928 | 0.000 | 0.00 | 10.0 |
| 2.8 | 3.77 | 3.74 | 3.75 | 0.01 | -0.01 | 0.00 | 0.00 | 0.00 | 0.00 | 0.00 | 0.00 | 0.00 | 1.937 | 0.000 | 0.00 | 10.2 |
| 2.9 | 3.81 | 3.77 | 3.80 | 0.02 | -0.01 | 0.01 | 0.00 | 0.00 | 0.00 | 0.00 | 0.00 | 0.00 | 1.948 | 0.000 | 0.00 | 10.3 |
| 3.0 | 3.86 | 3.82 | 3.85 | 0.02 | -0.02 | 0.01 | 0.00 | 0.00 | 0.00 | 0.00 | 0.00 | 0.00 | 1.960 | 0.000 | 0.00 | 10.5 |
| 3.1 | 3.91 | 3.86 | 3.91 | 0.02 | -0.02 | 0.01 | 0.00 | 0.00 | 0.00 | 0.00 | 0.00 | 0.00 | 1.973 | 0.000 | 0.00 | 10.7 |
| 3.2 | 3.97 | 3.92 | 3.98 | 0.03 | -0.02 | 0.01 | 0.00 | 0.00 | 0.00 | 0.00 | 0.00 | 0.00 | 1.989 | 0.000 | 0.00 | 10.9 |
| 3.3 | 4.04 | 3.98 | 4.08 | 0.03 | -0.02 | 0.01 | 0.00 | 0.00 | 0.00 | 0.00 | 0.00 | 0.00 | 2.008 | 0.000 | 0.00 | 11.2 |
| 3.4 | 4.13 | 4.06 | 4.22 | 0.04 | -0.02 | 0.02 | 0.00 | 0.00 | 0.00 | 0.00 | 0.00 | 0.00 | 2.033 | 0.000 | 0.00 | 11.6 |
| 3.5 | 4.24 | 4.16 | 4.41 | 0.05 | -0.05 | 0.04 | 0.00 | 0.00 | 0.00 | 0.00 | 0.00 | 0.00 | 2.066 | 0.000 | 0.00 | 12.1 |
| 3.6 | 4.35 | 4.30 | 4.51 | 0.08 | -0.07 | 0.05 | 0.12 | 0.04 | 0.31 | 0.00 | -0.03 | 0.03 | 2.095 | 0.037 | 1.36 | 12.5 |
| 3.7 | 4.42 | 4.44 | 4.53 | 0.11 | -0.03 | 0.03 | 0.20 | 0.16 | 0.46 | 0.03 | -0.05 | 0.06 | 2.113 | 0.065 | 2.44 | 12.8 |
| 3.8 | 4.51 | 4.47 | 4.61 | 0.12 | -0.03 | 0.02 | 0.28 | 0.31 | 0.60 | 0.08 | -0.01 | 0.09 | 2.131 | 0.093 | 3.59 | 13.1 |
| 3.9 | 4.58 | 4.52 | 4.61 | 0.12 | -0.08 | -0.03 | 0.40 | 0.37 | 0.86 | 0.14 | -0.02 | 0.11 | 2.142 | 0.127 | 5.02 | 13.4 |
| 4.0 | 4.61 | 4.61 | 4.50 | 0.07 | -0.08 | -0.08 | 0.49 | 0.51 | 1.06 | 0.23 | -0.06 | 0.08 | 2.145 | 0.160 | 6.48 | 13.5 |
| 4.1 | 4.69 | 4.61 | 4.33 | -0.07 | -0.10 | -0.10 | 0.56 | 0.62 | 1.20 | 0.24 | -0.12 | 0.06 | 2.139 | 0.185 | 7.70 | 13.6 |
| 4.2 | 4.87 | 4.68 | 4.17 | -0.11 | -0.01 | -0.12 | 0.68 | 0.73 | 1.21 | 0.16 | -0.19 | 0.03 | 2.148 | 0.204 | 8.67 | 13.7 |
| 4.3 | 4.93 | 4.73 | 4.12 | -0.11 | 0.07 | -0.15 | 1.01 | 0.89 | 1.15 | 0.14 | -0.12 | -0.01 | 2.157 | 0.235 | 10.26 | 13.9 |
| 4.4 | 4.87 | 4.78 | 4.20 | -0.13 | 0.04 | -0.13 | 1.22 | 1.10 | 1.27 | 0.10 | -0.10 | -0.08 | 2.166 | 0.276 | 12.33 | 14.2 |
| 4.5 | 4.91 | 4.72 | 4.01 | -0.14 | 0.02 | -0.10 | 1.50 | 1.38 | 1.48 | 0.07 | -0.12 | -0.09 | 2.158 | 0.336 | 15.34 | 14.4 |
| 4.6 | 4.70 | 4.56 | 3.74 | -0.07 | 0.09 | -0.11 | 1.96 | 1.62 | 1.42 | 0.08 | -0.23 | -0.14 | 2.118 | 0.394 | 18.36 | 14.2 |
| 4.7 | 4.11 | 4.29 | 3.64 | -0.22 | 0.29 | -0.03 | 2.17 | 1.77 | 1.31 | 0.18 | -0.16 | -0.21 | 2.048 | 0.427 | 20.35 | 13.6 |
| 4.8 | 3.71 | 4.06 | 3.61 | -0.32 | 0.29 | 0.07 | 1.93 | 1.86 | 1.18 | -0.03 | 0.06 | -0.19 | 1.992 | 0.415 | 20.19 | 12.7 |
| 4.9 | 3.55 | 3.69 | 3.60 | -0.21 | 0.19 | 0.11 | 1.70 | 1.90 | 1.18 | -0.16 | 0.13 | -0.11 | 1.944 | 0.410 | 20.38 | 12.0 |
| 5.0 | 3.49 | 3.32 | 3.51 | -0.08 | 0.13 | 0.09 | 1.58 | 1.63 | 1.06 | -0.21 | 0.15 | -0.07 | 1.892 | 0.376 | 19.08 | 11.1 |
| 5.1 | 3.26 | 3.28 | 3.56 | 0.06 | 0.10 | 0.10 | 1.50 | 1.25 | 0.95 | -0.11 | 0.18 | -0.09 | 1.865 | 0.330 | 17.07 | 10.4 |
| 5.2 | 3.13 | 3.36 | 3.57 | 0.04 | -0.01 | 0.16 | 1.07 | 1.10 | 0.88 | 0.01 | 0.22 | -0.06 | 1.851 | 0.274 | 14.45 | 9.8 |
| 5.3 | 3.35 | 3.35 | 3.67 | -0.04 | -0.12 | 0.18 | 0.77 | 0.92 | 0.77 | 0.05 | 0.15 | 0.03 | 1.871 | 0.219 | 11.78 | 9.7 |
| 5.4 | 3.54 | 3.42 | 3.74 | -0.11 | -0.16 | 0.11 | 0.68 | 0.70 | 0.75 | 0.04 | 0.05 | 0.08 | 1.898 | 0.187 | 10.25 | 10.0 |
| 5.5 | 3.67 | 3.61 | 3.85 | -0.14 | -0.10 | 0.08 | 0.62 | 0.53 | 0.70 | -0.07 | -0.05 | 0.09 | 1.933 | 0.159 | 8.89 | 10.4 |
| 5.6 | 3.78 | 3.80 | 3.91 | -0.03 | -0.04 | 0.04 | 0.57 | 0.45 | 0.77 | -0.10 | -0.03 | 0.11 | 1.963 | 0.152 | 8.60 | 10.8 |
| 5.7 | 3.88 | 3.99 | 3.90 | -0.01 | -0.05 | -0.04 | 0.47 | 0.42 | 0.71 | -0.04 | -0.05 | 0.09 | 1.985 | 0.135 | 7.77 | 11.1 |
| 5.8 | 4.06 | 4.13 | 3.93 | -0.02 | 0.01 | -0.06 | 0.36 | 0.42 | 0.60 | -0.02 | -0.08 | 0.00 | 2.013 | 0.115 | 6.74 | 11.4 |
| 5.9 | 4.26 | 4.25 | 4.06 | -0.02 | 0.04 | 0.01 | 0.29 | 0.39 | 0.44 | -0.02 | -0.03 | -0.05 | 2.049 | 0.091 | 5.45 | 11.9 |
| 6.0 | 4.51 | 4.40 | 4.30 | -0.02 | 0.02 | 0.07 | 0.26 | 0.29 | 0.33 | -0.01 | -0.01 | -0.01 | 2.099 | 0.069 | 4.21 | 12.6 |
| 6.1 | 4.75 | 4.69 | 4.56 | -0.01 | 0.01 | 0.08 | 0.25 | 0.19 | 0.26 | 0.01 | -0.01 | 0.04 | 2.161 | 0.054 | 3.31 | 13.5 |
| 6.2 | 5.06 | 5.06 | 4.93 | -0.03 | 0.01 | 0.06 | 0.22 | 0.20 | 0.23 | 0.04 | -0.03 | 0.06 | 2.240 | 0.049 | 3.08 | 14.7 |
| 6.3 | 5.46 | 5.39 | 5.35 | -0.07 | 0.01 | 0.06 | 0.32 | 0.35 | 0.36 | 0.06 | -0.02 | 0.09 | 2.325 | 0.074 | 4.73 | 15.9 |
| 6.4 | 5.80 | 5.68 | 5.71 | -0.11 | 0.01 | 0.01 | 0.53 | 0.44 | 0.61 | 0.04 | -0.03 | 0.15 | 2.396 | 0.110 | 7.13 | 17.0 |
| 6.5 | 6.15 | 6.13 | 6.02 | -0.12 | 0.02 | -0.11 | 0.73 | 0.63 | 0.93 | 0.02 | -0.02 | 0.12 | 2.475 | 0.153 | 10.11 | 18.2 |
| 6.6 | 6.51 | 6.52 | 6.30 | -0.15 | -0.02 | -0.12 | 1.06 | 1.01 | 1.31 | 0.03 | -0.06 | -0.03 | 2.549 | 0.221 | 14.77 | 19.4 |
| 6.7 | 6.85 | 6.82 | 6.49 | -0.22 | 0.05 | -0.03 | 1.49 | 1.45 | 1.81 | 0.02 | -0.15 | -0.04 | 2.610 | 0.304 | 20.62 | 20.5 |
| 6.8 | 7.01 | 6.99 | 6.52 | -0.29 | 0.15 | 0.00 | 2.00 | 2.00 | 2.29 | -0.10 | -0.13 | -0.06 | 2.645 | 0.396 | 27.29 | 21.3 |
| 6.9 | 7.22 | 7.01 | 6.48 | -0.26 | 0.27 | 0.07 | 2.38 | 2.33 | 2.67 | -0.20 | -0.07 | -0.07 | 2.667 | 0.461 | 32.23 | 21.9 |
| 7.0 | 7.57 | 7.38 | 6.60 | -0.22 | 0.31 | 0.17 | 2.93 | 2.65 | 2.94 | -0.29 | 0.11 | 0.00 | 2.730 | 0.520 | 36.88 | 23.0 |
| 7.1 | 7.75 | 7.96 | 6.86 | -0.13 | 0.23 | 0.14 | 3.84 | 3.21 | 3.57 | -0.39 | 0.36 | 0.15 | 2.814 | 0.629 | 45.25 | 24.7 |
| 7.2 | 7.66 | 8.67 | 6.68 | -0.02 | -0.21 | 0.09 | 4.56 | 4.77 | 4.35 | -0.46 | 0.39 | 0.19 | 2.881 | 0.792 | 57.76 | 26.5 |
| 7.3 | 8.06 | 7.65 | 6.60 | 0.17 | -0.29 | 0.02 | 5.69 | 6.97 | 4.99 | -0.53 | -0.08 | 0.34 | 2.909 | 1.011 | 74.84 | 28.6 |
| 7.4 | 7.10 | 5.95 | 6.13 | 0.59 | 0.05 | -0.35 | 7.97 | 7.47 | 6.16 | -0.42 | -0.19 | 0.36 | 2.831 | 1.272 | 95.43 | 30.5 |
| 7.5 | 4.80 | 4.86 | 4.94 | 0.59 | 0.28 | -0.40 | 8.42 | 7.84 | 6.79 | 0.20 | -0.05 | -0.17 | 2.642 | 1.454 | 110.53 | 31.3 |
| 7.6 | 3.38 | 3.32 | 3.93 | 0.11 | 0.20 | 0.06 | 8.23 | 7.88 | 6.91 | 0.32 | 0.33 | -0.15 | 2.449 | 1.566 | 120.65 | 31.7 |
| 7.7 | 2.13 | 2.26 | 2.84 | -0.01 | -0.04 | -0.07 | 7.46 | 7.11 | 7.00 | -0.01 | 0.31 | 0.18 | 2.235 | 1.608 | 125.50 | 31.5 |
| 7.8 | 1.57 | 1.68 | 1.62 | 0.26 | -0.25 | -0.29 | 6.75 | 6.64 | 6.35 | 0.05 | 0.30 | -0.01 | 2.050 | 1.605 | 126.88 | 31.0 |
| 7.9 | 1.13 | 0.92 | 1.27 | 0.07 | -0.38 | -0.18 | 6.17 | 5.84 | 5.31 | 0.27 | -0.03 | -0.16 | 1.869 | 1.545 | 123.74 | 29.6 |
| 8.0 | 0.84 | 1.00 | 1.34 | -0.03 | -0.15 | -0.11 | 5.45 | 4.76 | 4.75 | 0.17 | -0.29 | -0.20 | 1.755 | 1.421 | 115.25 | 26.9 |
| 8.1 | 0.95 | 1.50 | 1.33 | -0.11 | 0.17 | 0.08 | 4.98 | 4.49 | 4.44 | 0.20 | -0.23 | -0.20 | 1.741 | 1.332 | 109.31 | 25.0 |
| 8.2 | 0.86 | 1.53 | 1.42 | -0.22 | 0.26 | 0.06 | 4.76 | 4.56 | 4.10 | 0.06 | 0.03 | 0.01 | 1.721 | 1.300 | 108.05 | 24.4 |
| 8.3 | 0.81 | 1.44 | 1.51 | -0.17 | 0.13 | -0.01 | 4.49 | 4.51 | 4.03 | -0.04 | 0.21 | -0.06 | 1.699 | 1.278 | 107.48 | 23.9 |
| 8.4 | 0.69 | 1.29 | 1.51 | -0.16 | 0.02 | 0.00 | 4.30 | 4.54 | 3.99 | -0.04 | 0.22 | 0.02 | 1.673 | 1.278 | 108.80 | 23.8 |
| 8.5 | 0.54 | 0.90 | 1.38 | -0.23 | -0.07 | -0.09 | 4.04 | 4.41 | 4.07 | -0.14 | 0.25 | -0.08 | 1.616 | 1.292 | 111.27 | 24.2 |
| 8.6 | 0.38 | 0.64 | 1.02 | -0.10 | -0.22 | 0.06 | 3.69 | 4.03 | 3.96 | -0.31 | 0.21 | -0.12 | 1.522 | 1.279 | 111.50 | 24.0 |
| 8.7 | 0.48 | 0.59 | 0.81 | 0.06 | -0.27 | 0.08 | 3.25 | 3.59 | 3.56 | -0.28 | 0.03 | 0.00 | 1.441 | 1.203 | 106.12 | 22.2 |
| 8.8 | 0.55 | 0.65 | 0.81 | 0.16 | -0.20 | -0.01 | 3.09 | 3.37 | 3.27 | -0.24 | -0.04 | 0.06 | 1.411 | 1.149 | 102.47 | 20.9 |
| 8.9 | 0.52 | 0.57 | 0.78 | 0.24 | -0.19 | -0.09 | 2.74 | 3.00 | 2.94 | -0.11 | -0.11 | 0.00 | 1.338 | 1.080 | 97.46 | 19.4 |
| 9.0 | 0.70 | 0.83 | 0.94 | 0.20 | -0.08 | -0.05 | 2.36 | 2.64 | 2.65 | 0.01 | -0.16 | -0.10 | 1.324 | 0.964 | 87.91 | 16.4 |
| 9.1 | 1.05 | 0.99 | 1.01 | 0.11 | 0.00 | 0.00 | 2.07 | 2.50 | 2.47 | 0.06 | -0.11 | -0.06 | 1.337 | 0.878 | 80.95 | 14.2 |
| 9.2 | 1.43 | 1.21 | 1.18 | 0.04 | 0.01 | -0.03 | 2.01 | 2.27 | 2.16 | 0.01 | -0.05 | -0.08 | 1.373 | 0.783 | 73.00 | 12.1 |
| 9.3 | 1.67 | 1.42 | 1.44 | 0.10 | -0.04 | 0.02 | 2.00 | 2.18 | 2.00 | -0.02 | 0.00 | -0.11 | 1.426 | 0.722 | 68.03 | 11.0 |
| 9.4 | 2.00 | 1.71 | 1.80 | 0.08 | -0.09 | 0.07 | 1.98 | 1.95 | 1.83 | 0.06 | -0.11 | -0.10 | 1.499 | 0.640 | 61.01 | 9.9 |
| 9.5 | 2.35 | 2.29 | 2.18 | 0.01 | 0.07 | 0.14 | 2.13 | 1.93 | 1.90 | 0.03 | -0.15 | -0.03 | 1.627 | 0.611 | 58.83 | 10.6 |
| 9.6 | 2.58 | 2.76 | 2.50 | 0.02 | 0.10 | 0.08 | 2.37 | 2.39 | 2.03 | -0.03 | -0.04 | 0.09 | 1.741 | 0.650 | 63.24 | 12.2 |
| 9.7 | 2.76 | 2.76 | 2.79 | 0.08 | 0.08 | -0.06 | 2.65 | 2.82 | 2.26 | 0.00 | 0.02 | 0.07 | 1.810 | 0.711 | 69.94 | 13.8 |
| 9.8 | 2.82 | 2.84 | 2.99 | 0.03 | 0.04 | -0.06 | 3.04 | 3.09 | 2.60 | 0.02 | 0.06 | -0.05 | 1.868 | 0.779 | 77.36 | 15.4 |
| 9.9 | 2.68 | 2.82 | 3.09 | 0.08 | 0.01 | -0.01 | 3.30 | 3.50 | 2.91 | 0.00 | 0.04 | -0.03 | 1.895 | 0.854 | 85.65 | 16.8 |
| 10.0 | 2.69 | 2.59 | 3.25 | 0.04 | 0.01 | -0.05 | 3.44 | 3.91 | 3.32 | 0.08 | 0.09 | -0.03 | 1.924 | 0.924 | 93.70 | 18.2 |
| 10.1 | 2.67 | 2.22 | 3.11 | -0.03 | -0.11 | -0.08 | 3.83 | 4.04 | 3.98 | 0.04 | 0.06 | -0.09 | 1.927 | 1.024 | 104.85 | 19.9 |
| 10.2 | 2.39 | 2.08 | 2.65 | -0.03 | -0.08 | -0.01 | 4.09 | 4.06 | 4.32 | 0.00 | -0.02 | -0.22 | 1.892 | 1.098 | 113.55 | 20.9 |
| 10.3 | 2.22 | 1.91 | 2.27 | 0.00 | -0.08 | 0.16 | 4.27 | 4.23 | 4.51 | -0.02 | -0.01 | -0.16 | 1.866 | 1.163 | 121.37 | 22.0 |
| 10.4 | 1.92 | 1.65 | 1.86 | -0.04 | -0.11 | 0.16 | 4.48 | 4.28 | 4.61 | -0.02 | -0.09 | -0.07 | 1.819 | 1.225 | 129.17 | 23.0 |
| 10.5 | 1.62 | 1.54 | 1.48 | -0.01 | 0.01 | 0.18 | 4.57 | 4.38 | 4.55 | -0.14 | -0.16 | -0.05 | 1.776 | 1.267 | 134.85 | 23.7 |
| 10.6 | 1.30 | 1.17 | 1.25 | 0.17 | 0.11 | 0.23 | 4.67 | 4.59 | 4.50 | -0.10 | -0.06 | 0.04 | 1.731 | 1.326 | 142.42 | 24.9 |
| 10.7 | 0.89 | 0.69 | 0.93 | 0.15 | 0.07 | 0.17 | 4.63 | 4.48 | 4.53 | 0.05 | 0.01 | 0.17 | 1.652 | 1.375 | 149.09 | 26.0 |
| 10.8 | 0.66 | 0.44 | 0.53 | 0.09 | 0.08 | 0.01 | 4.48 | 4.16 | 4.36 | 0.08 | 0.03 | 0.16 | 1.567 | 1.384 | 151.46 | 26.3 |
| 10.9 | 0.38 | 0.45 | 0.35 | 0.08 | 0.00 | -0.01 | 4.49 | 3.96 | 4.03 | 0.12 | 0.09 | 0.09 | 1.512 | 1.376 | 152.01 | 26.3 |
| 11.0 | -0.10 | 0.34 | 0.31 | -0.03 | -0.04 | -0.03 | 4.27 | 3.98 | 3.88 | 0.14 | 0.05 | 0.03 | 1.453 | 1.390 | 154.95 | 26.9 |
| 11.1 | -0.21 | 0.16 | 0.17 | -0.09 | -0.09 | 0.07 | 3.74 | 3.87 | 3.73 | 0.07 | 0.03 | 0.01 | 1.381 | 1.367 | 153.84 | 26.8 |
| 11.2 | -0.03 | -0.01 | 0.15 | -0.11 | -0.09 | 0.06 | 3.56 | 3.76 | 3.53 | 0.00 | -0.09 | 0.12 | 1.352 | 1.338 | 151.91 | 26.2 |
| 11.3 | -0.10 | -0.16 | 0.11 | -0.03 | 0.07 | -0.03 | 3.58 | 3.55 | 3.49 | -0.09 | -0.11 | 0.11 | 1.321 | 1.340 | 153.50 | 26.4 |
| 11.4 | -0.25 | -0.17 | -0.01 | 0.03 | 0.10 | -0.04 | 3.44 | 3.34 | 3.38 | -0.03 | 0.03 | 0.05 | 1.274 | 1.329 | 153.57 | 26.6 |
| 11.5 | -0.33 | -0.17 | -0.08 | 0.01 | 0.01 | -0.04 | 3.25 | 3.25 | 3.23 | -0.03 | 0.08 | 0.05 | 1.236 | 1.312 | 152.97 | 26.5 |
| 11.6 | -0.34 | -0.26 | -0.11 | 0.05 | -0.05 | -0.07 | 3.06 | 3.17 | 3.11 | -0.01 | 0.07 | 0.00 | 1.201 | 1.295 | 152.31 | 26.4 |
| 11.7 | -0.31 | -0.33 | -0.18 | 0.00 | -0.08 | 0.02 | 2.93 | 2.98 | 3.00 | 0.03 | 0.01 | -0.06 | 1.164 | 1.276 | 151.29 | 26.2 |
| 11.8 | -0.30 | -0.24 | -0.22 | -0.01 | -0.05 | 0.08 | 2.84 | 2.83 | 2.82 | -0.03 | -0.04 | 0.05 | 1.137 | 1.244 | 148.80 | 25.6 |
| 11.9 | -0.29 | -0.26 | -0.18 | 0.04 | 0.00 | -0.01 | 2.77 | 2.87 | 2.70 | -0.02 | -0.01 | 0.09 | 1.129 | 1.230 | 148.36 | 25.3 |
| 12.0 | -0.34 | -0.41 | -0.18 | 0.04 | -0.03 | -0.04 | 2.70 | 2.75 | 2.62 | 0.02 | 0.02 | 0.05 | 1.095 | 1.228 | 149.42 | 25.7 |
| 12.1 | -0.41 | -0.40 | -0.21 | -0.01 | -0.08 | -0.02 | 2.57 | 2.55 | 2.51 | 0.04 | -0.02 | 0.03 | 1.055 | 1.206 | 147.87 | 25.7 |
| 12.2 | -0.37 | -0.37 | -0.18 | -0.04 | -0.05 | -0.03 | 2.37 | 2.46 | 2.36 | 0.00 | -0.09 | 0.06 | 1.027 | 1.166 | 144.22 | 24.9 |
| 12.3 | -0.26 | -0.39 | -0.11 | -0.02 | 0.02 | -0.06 | 2.33 | 2.35 | 2.27 | -0.05 | -0.09 | 0.02 | 1.019 | 1.137 | 141.76 | 24.1 |
| 12.4 | -0.29 | -0.36 | -0.06 | 0.02 | 0.05 | -0.04 | 2.30 | 2.21 | 2.20 | -0.05 | -0.03 | 0.00 | 1.003 | 1.116 | 140.27 | 23.7 |
| 12.5 | -0.30 | -0.30 | -0.01 | 0.01 | 0.01 | -0.01 | 2.17 | 2.10 | 2.14 | -0.03 | 0.00 | 0.01 | 0.985 | 1.083 | 137.25 | 23.0 |
| 12.6 | -0.21 | -0.21 | 0.04 | 0.04 | 0.00 | -0.03 | 2.08 | 2.02 | 2.10 | -0.05 | -0.02 | 0.04 | 0.987 | 1.048 | 133.82 | 21.8 |
| 12.7 | -0.18 | -0.15 | 0.09 | 0.05 | 0.01 | -0.07 | 2.07 | 2.03 | 2.07 | -0.03 | -0.02 | 0.02 | 0.995 | 1.034 | 133.08 | 21.2 |
| 12.8 | -0.19 | -0.16 | 0.14 | 0.05 | 0.00 | -0.06 | 2.01 | 1.98 | 2.04 | -0.03 | 0.00 | -0.02 | 0.985 | 1.020 | 132.35 | 21.0 |
| 12.9 | -0.16 | -0.13 | 0.22 | 0.08 | -0.01 | -0.05 | 1.91 | 1.90 | 2.05 | -0.03 | -0.02 | -0.03 | 0.982 | 0.993 | 129.86 | 20.3 |
| 13.0 | -0.04 | -0.06 | 0.24 | 0.11 | -0.01 | -0.04 | 1.83 | 1.85 | 2.11 | 0.02 | -0.02 | -0.04 | 0.994 | 0.971 | 127.93 | 19.4 |
| 13.1 | 0.05 | 0.01 | 0.20 | 0.08 | -0.01 | -0.02 | 1.88 | 1.84 | 2.16 | 0.08 | -0.02 | -0.07 | 1.013 | 0.969 | 128.63 | 19.0 |
| 13.2 | 0.05 | 0.03 | 0.11 | 0.02 | -0.02 | 0.03 | 1.92 | 1.84 | 2.13 | 0.08 | -0.03 | -0.04 | 1.007 | 0.976 | 130.61 | 19.2 |
| 13.3 | 0.03 | 0.06 | 0.11 | -0.02 | -0.02 | 0.01 | 1.92 | 1.83 | 2.06 | 0.05 | -0.06 | -0.01 | 1.001 | 0.968 | 130.48 | 19.0 |
| 13.4 | 0.04 | 0.06 | 0.12 | -0.02 | 0.03 | 0.01 | 1.90 | 1.84 | 2.04 | 0.00 | -0.08 | -0.01 | 1.000 | 0.963 | 130.81 | 18.8 |
| 13.5 | 0.02 | 0.07 | 0.11 | 0.03 | 0.05 | 0.02 | 1.90 | 1.81 | 2.00 | -0.02 | -0.04 | 0.00 | 0.994 | 0.958 | 131.07 | 18.8 |
| 14.0 | -0.06 | 0.11 | 0.08 | 0.03 | 0.08 | 0.02 | 1.80 | 1.87 | 2.08 | 0.11 | 0.04 | 0.00 | 0.988 | 0.968 | 137.31 | 19.2 |
| 14.5 | -0.11 | -0.03 | -0.30 | 0.01 | -0.01 | -0.01 | 1.74 | 1.79 | 1.82 | 0.02 | 0.01 | -0.04 | 0.907 | 0.983 | 144.41 | 21.2 |
| 15.0 | -0.22 | -0.22 | -0.19 | -0.01 | 0.05 | 0.02 | 1.47 | 1.53 | 1.45 | -0.06 | -0.03 | 0.00 | 0.803 | 0.924 | 140.48 | 21.8 |
| 15.5 | -0.16 | -0.14 | -0.08 | 0.01 | 0.02 | -0.04 | 1.22 | 1.26 | 1.25 | 0.02 | -0.01 | 0.00 | 0.750 | 0.830 | 130.41 | 20.0 |
| 16.0 | -0.01 | -0.04 | 0.01 | -0.01 | 0.01 | -0.01 | 1.07 | 1.20 | 1.12 | 0.00 | 0.06 | 0.01 | 0.748 | 0.757 | 122.77 | 17.6 |
| 16.5 | 0.09 | 0.06 | 0.14 | 0.04 | 0.00 | 0.00 | 0.98 | 0.99 | 1.01 | 0.01 | 0.01 | 0.00 | 0.739 | 0.673 | 112.55 | 15.0 |
| 17.0 | 0.31 | 0.29 | 0.38 | 0.00 | -0.03 | 0.04 | 0.96 | 0.96 | 1.13 | -0.02 | 0.05 | 0.04 | 0.834 | 0.609 | 104.92 | 10.7 |
| 17.5 | 0.39 | 0.34 | 0.32 | 0.00 | 0.02 | -0.07 | 1.16 | 1.20 | 1.32 | -0.01 | 0.00 | 0.00 | 0.901 | 0.680 | 120.54 | 11.6 |
| 18.0 | 0.14 | 0.10 | 0.12 | 0.02 | -0.06 | 0.02 | 1.12 | 1.25 | 1.25 | 0.01 | 0.01 | -0.07 | 0.816 | 0.739 | 134.87 | 15.1 |
| 18.5 | 0.16 | 0.02 | 0.23 | 0.00 | 0.03 | 0.13 | 1.32 | 1.10 | 1.42 | 0.06 | -0.07 | -0.04 | 0.844 | 0.759 | 142.29 | 15.3 |
| 19.0 | -0.13 | -0.18 | -0.51 | -0.05 | -0.09 | -0.08 | 1.30 | 1.16 | 1.08 | -0.04 | 0.13 | 0.02 | 0.685 | 0.862 | 165.90 | 23.7 |
| 19.5 | -0.25 | -0.13 | -0.29 | -0.02 | -0.03 | -0.04 | 0.90 | 1.09 | 0.79 | -0.03 | 0.03 | -0.01 | 0.603 | 0.768 | 151.80 | 24.1 |
| 20.0 | -0.25 | -0.23 | -0.25 | -0.01 | -0.05 | -0.04 | 0.72 | 0.77 | 0.71 | -0.01 | -0.04 | -0.06 | 0.514 | 0.713 | 144.50 | 26.8 |
| 20.5 | -0.08 | -0.08 | -0.12 | 0.00 | 0.00 | 0.00 | 0.58 | 0.61 | 0.58 | 0.00 | -0.01 | 0.00 | 0.500 | 0.588 | 122.08 | 23.0 |
| 21.0 | -0.04 | -0.06 | -0.04 | -0.02 | -0.01 | 0.00 | 0.55 | 0.54 | 0.50 | 0.00 | -0.01 | -0.01 | 0.493 | 0.537 | 114.31 | 21.7 |
| 21.5 | 0.02 | 0.02 | 0.01 | 0.00 | -0.01 | -0.01 | 0.48 | 0.47 | 0.44 | -0.01 | -0.02 | -0.02 | 0.490 | 0.473 | 103.04 | 19.9 |
| 22.0 | 0.03 | 0.03 | 0.06 | 0.01 | 0.01 | 0.01 | 0.43 | 0.43 | 0.38 | 0.00 | -0.01 | -0.01 | 0.476 | 0.434 | 96.71 | 19.5 |
| 22.5 | 0.06 | 0.06 | 0.07 | 0.00 | 0.01 | -0.01 | 0.34 | 0.35 | 0.36 | 0.01 | 0.00 | 0.00 | 0.460 | 0.383 | 87.34 | 19.3 |
| 23.0 | 0.12 | 0.12 | 0.13 | 0.00 | 0.01 | 0.00 | 0.29 | 0.29 | 0.28 | -0.01 | 0.00 | 0.00 | 0.467 | 0.306 | 71.23 | 16.8 |
| 23.5 | 0.18 | 0.17 | 0.18 | -0.01 | 0.00 | 0.00 | 0.25 | 0.26 | 0.26 | 0.00 | 0.00 | 0.01 | 0.491 | 0.260 | 61.98 | 14.3 |
| 24.0 | 0.21 | 0.21 | 0.22 | 0.00 | 0.00 | 0.00 | 0.23 | 0.22 | 0.23 | 0.00 | 0.00 | 0.00 | 0.512 | 0.221 | 53.65 | 12.3 |
| 24.5 | 0.25 | 0.24 | 0.25 | 0.00 | 0.00 | 0.00 | 0.21 | 0.20 | 0.22 | 0.00 | 0.00 | 0.00 | 0.535 | 0.197 | 48.81 | 10.7 |

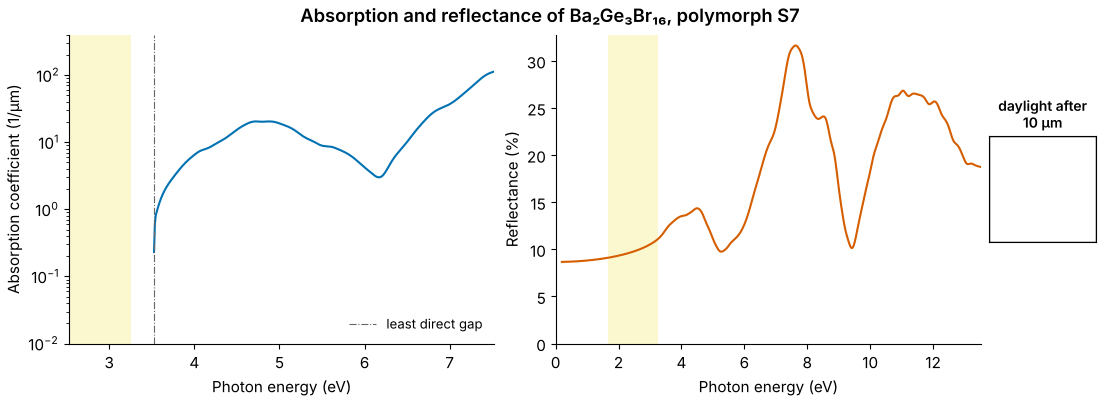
The absorption coefficient of the mean permittivity (left), and the reflectance face on as a mean over polarisations, smoothed by 0.05 eV (middle), moved up by 0.80 eV to HSE06's gap. Yellow marks the visible range. The square is the colour of daylight after 10 µm of the crystal, with no loss to reflection.

Daylight that has passed 10 µm of the crystal has the CIELAB coordinates L* 100, a* 0, b* 0, which is colourless. With no shift it has L* 100, a* -20, b* 45, which is yellow-green. Daylight and the eye are the CIE's standards, D65 and the observer of 1931. Excitons, which are left out, absorb below the gap, and so could colour it.

These are the most prominent peaks of the mean ε₂ between bands below 14 eV, after smoothing by 0.1 eV. The shares are those of the transitions within 0.25 eV of each, by the shells on which they start and end.

| Energy (eV) | ε₂ | Largest shares |
| --- | --- | --- |
| 4.72 | 1.68 | Br p → Br p 56% and Br p → Ge s 33% |
| 7.56 | 7.50 | Br p → Br p 33%, Br p → Ge p 19% and Br p → Ge s 11% |
| 10.60 | 4.53 | Br p → Br d 24%, Br p → Br p 23% and Br p → Ge p 14% |

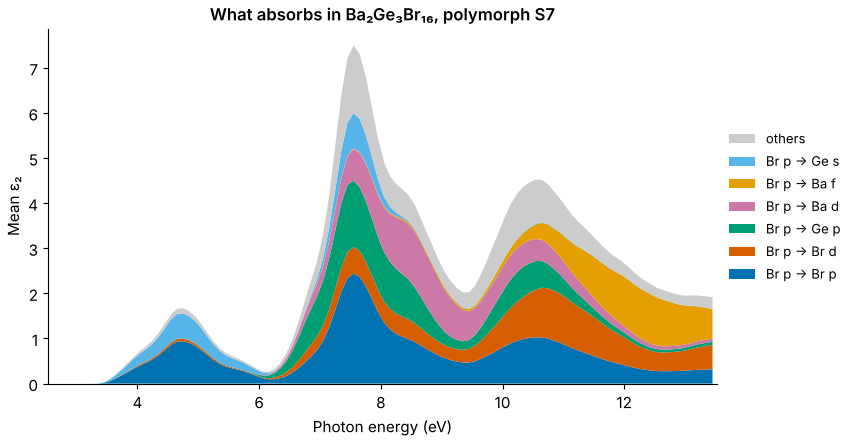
The mean ε₂, moved up by 0.80 eV to HSE06's gap, smoothed by 0.1 eV and split by the shells on which its transitions start and end. The shares are those at the coarser mesh's points, by the states' weights in the atoms' spheres.

#### Energy loss and films

A fast electron loses energy in proportion to −Im(1/ε), which peaks at a plasmon, where ε₁ passes through zero. A peak at which ε₁ stays far from zero comes from transitions between bands, and the main plasmon can lie above the range shown. Local fields, which are left out, move such peaks, and transitions above 30 eV count here only by their static part. The curve is highest near the end of its range, and isn't reliable there, since local fields can damp such a rise strongly and the calculated bands are running out.

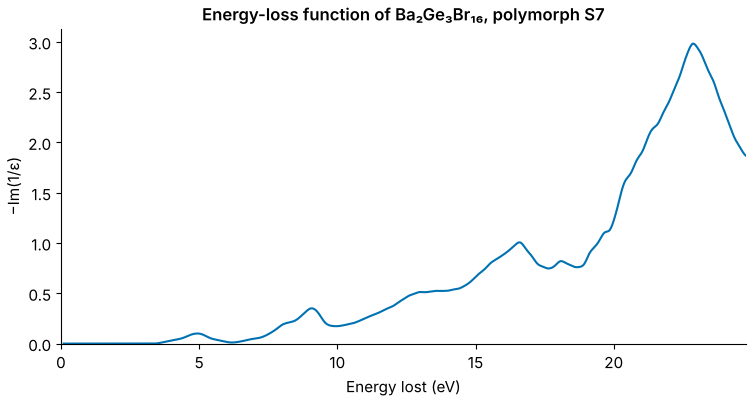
The loss function of the mean permittivity, as fast electrons would see it at small angles, moved up by 0.80 eV to HSE06's gap, smoothed by 0.1 eV.

| Peak (eV) | −Im(1/ε) | ε₁ there | ε₂ there |
| --- | --- | --- | --- |
| 22.88 | 2.98 | 0.10 | 0.29 |

A free-standing film of thickness d passes the share |(1 − r²) e^(iδ) / (1 − r² e^(2iδ))|² of the light, with r = (√ε − 1)/(√ε + 1) and δ = 2π √ε d/λ. The table gives it in %, for the mean permittivity.

| Wavelength (nm) | 50 nm | 200 nm | 1000 nm |
| --- | --- | --- | --- |
| 193 | 44.9 | 15.8 | 0.0 |
| 248 | 33.3 | 1.8 | 0.0 |
| 355 | 63.1 | 68.8 | 65.4 |
| 405 | 65.3 | 98.4 | 75.8 |
| 486 | 69.8 | 68.6 | 93.9 |
| 589 | 75.3 | 78.6 | 70.6 |
| 656 | 78.4 | 92.2 | 78.5 |
| 1064 | 89.7 | 77.7 | 70.2 |
| 1550 | 94.7 | 70.5 | 73.6 |
| 2500 | 97.9 | 79.0 | 70.7 |

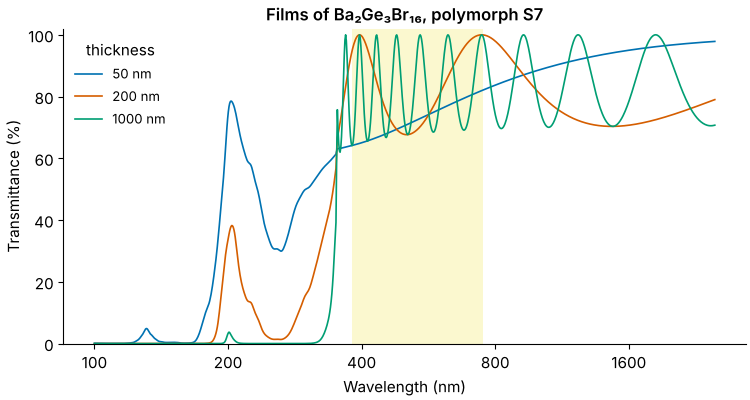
The transmittance of free-standing films of fine grains, with their interference fringes, moved up by 0.80 eV to HSE06's gap. Yellow marks the visible range.

#### Refractive index

Under the gap the principal indices are the roots of the tensor's eigenvalues, and the birefringence is the greatest less the least. The lattice's part, which lowers the index in the infrared, is left out.

| Wavelength (nm) | Least | Middle | Greatest | Mean | Birefringence |
| --- | --- | --- | --- | --- | --- |
| 405 | 1.958 | 1.970 | 1.976 | 1.968 | 0.018 |
| 486 | 1.910 | 1.913 | 1.922 | 1.915 | 0.012 |
| 589 | 1.881 | 1.884 | 1.892 | 1.885 | 0.011 |
| 656 | 1.869 | 1.873 | 1.881 | 1.874 | 0.011 |
| 1064 | 1.843 | 1.848 | 1.855 | 1.849 | 0.011 |
| 1550 | 1.835 | 1.840 | 1.847 | 1.841 | 0.012 |
| 2500 | 1.831 | 1.836 | 1.843 | 1.837 | 0.012 |
| 5000 | 1.829 | 1.834 | 1.841 | 1.835 | 0.012 |

The Abbe number is (n₅₈₉ − 1)/(n₄₈₆ − n₆₅₆) = 0.8853/0.04083 = 22. Infrared phonons and excitons, which are missing, would both lower it.

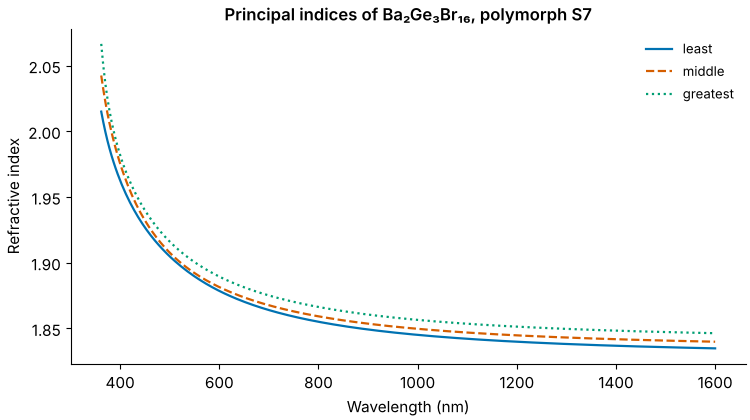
The three principal refractive indices where the crystal doesn't absorb by direct transitions, moved up by 0.80 eV to HSE06's gap. The lattice's part is left out.

Up to 2.64 eV the mean permittivity fits Sellmeier's form n² = 2.2284 + 1.1362 λ²/(λ² − 0.04973), with λ in µm, and misses by 2.4e-04 as a root mean square. From it come the group index, n − λ dn/dλ, and the dispersion of the group velocity, λ³/(2πc²) d²n/dλ². The lattice's part, which turns the dispersion negative in the infrared, is left out.

| Wavelength (nm) | Index | Group index | Dispersion (fs²/mm) |
| --- | --- | --- | --- |
| 486 | 1.915 | 2.116 | 683 |
| 589 | 1.885 | 2.003 | 443 |
| 656 | 1.874 | 1.964 | 361 |
| 1064 | 1.848 | 1.878 | 176 |
| 1550 | 1.841 | 1.854 | 113 |
| 2500 | 1.837 | 1.842 | 67 |

#### Excitons

The gap is indirect, so this is the exciton between the two band edges, and not the one that light makes directly. The band structure's run gave the edges' curvatures along x, y and z, as inverse masses in units of the free electron's: 0.105, 0.115, 0.037 for holes and 0.882, 0.882, 0.829 for electrons. Their means are 0.086 and 0.864, so the reduced mass is μ = 1/(0.086 + 0.864) = 1.053. With the electronic permittivity ε = 3.36, the hydrogen model binds an exciton by 13.606 eV × μ/ε² = 1265 meV, at a radius of 0.529 Å × ε/μ = 1.7 Å. That radius is under 8 Å, the least at which the model is trusted here, so the number only says that the exciton is tightly bound.

#### As a solar absorber

A film of thickness d with a mirror behind it absorbs the share 1 − exp(−2αd) of each energy in the standard spectrum AM1.5G (ASTM G173, 1000 W/m²), which gives its short-circuit current J. Its dark current is taken as the emission of a perfect absorber with its gap of 3.4951 eV, without spin–orbit coupling, at 300 K: J₀ = 2πq (kT)³ (x² + 2x + 2) exp(−x)/(h³c²) = 9.78e-53 mA/cm², with q the electron's charge and x the gap over kT. So a weak edge lowers the current, and isn't allowed to raise the open-circuit voltage, V = kT ln(J/J₀ + 1)/q. The efficiency is the greatest power on the diode's curve, J × V × the fill factor, over the sunlight's. All the sunlight above the gap would give 0.4 mA/cm² and 1.3%, which is Shockley and Queisser's limit. Defects, reflection and transport are left out.

| Thickness (nm) | J (mA/cm²) | Share of the light above the gap (%) | V (V) | Fill factor | Efficiency (%) |
| --- | --- | --- | --- | --- | --- |
| 50 | 0.08 | 19 | 3.032 | 0.951 | 0.2 |
| 100 | 0.15 | 33 | 3.046 | 0.951 | 0.4 |
| 200 | 0.23 | 51 | 3.058 | 0.952 | 0.7 |
| 500 | 0.33 | 74 | 3.067 | 0.952 | 1.0 |
| 1000 | 0.37 | 84 | 3.071 | 0.952 | 1.1 |
| 2000 | 0.39 | 88 | 3.072 | 0.952 | 1.1 |
| 5000 | 0.40 | 89 | 3.072 | 0.952 | 1.2 |

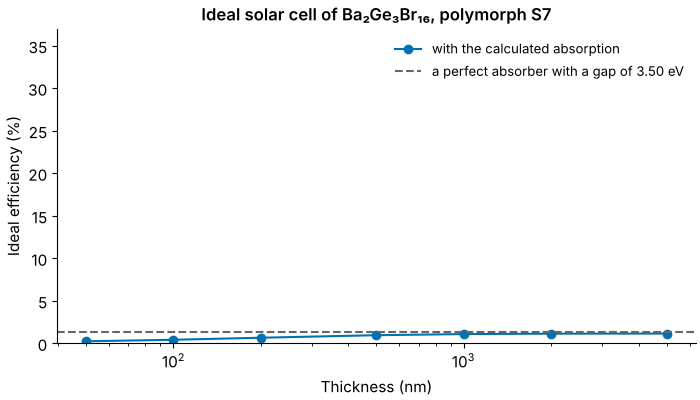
An ideal solar cell's efficiency against the film's thickness, with two passes of the light and a perfect absorber's dark current.

#### Error bars

Each value was found again from the coarser mesh's spectrum, and with the gap raised by its own error bar. Its error bar is the root of the sum of the two changes' squares. That covers the sampling of the Brillouin zone alone. The last column has each value with r²SCAN+rVV10's own gap, and so shows how much it hangs on the functional. Neither covers excitons, local fields or the lattice's motion.

|  | Finer mesh | Coarser mesh | Gap raised by its error bar | ± | With no shift |
| --- | --- | --- | --- | --- | --- |
| Mean electronic permittivity after the shift | 3.364 | 3.370 | 3.360 | 0.007 | 3.612 |
| Least principal permittivity | 3.344 | 3.351 | 3.340 | 0.008 | 3.591 |
| Greatest principal permittivity | 3.386 | 3.392 | 3.382 | 0.007 | 3.637 |
| Mean index at 589 nm | 1.8853 | 1.8878 | 1.8839 | 0.0029 | 1.9837 |
| Birefringence at 589 nm without local fields | 0.0109 | 0.0100 | 0.0109 | 0.0008 | 0.0152 |
| Abbe number | 21.7 | 21.2 | 21.8 | 0.5 | 11.3 |
| Energy at which absorption first reaches 1 per µm (eV) | 3.566 | 3.529 | 3.580 | 0.039 | 2.793 |
| Absorption 0.5 eV above the least direct gap (1/µm) | 6.87 | 6.02 | 6.90 | 0.85 | 5.44 |
| Absorption 1 eV above the least direct gap (1/µm) | 16.18 | 14.72 | 16.24 | 1.47 | 13.17 |
| Ideal solar efficiency of a 500 nm film (%) | 0.96 | 1.10 | 0.90 | 0.14 | 7.00 |
| Ideal solar efficiency of a 2 µm film (%) | 1.14 | 1.16 | 1.07 | 0.07 | 8.13 |
| Solar limit of a perfect absorber with the same gap (%) | 1.30 | 1.30 | 1.24 | 0.06 | 8.94 |
| Reflectance at 589 nm (%) | 9.41 | 9.45 | 9.39 | 0.04 | 10.87 |

The error bar of HSE06's gaps is the 0.0145 eV between its two meshes, and covers the mesh alone.

#### Limits

The shift rests on HSE06. Another hybrid can give another gap, which the error bars don't cover.

The exciton's radius is too small for the hydrogen model, so its binding is only a rough size.

Local fields differ between the axes, so they can change the birefringence by far more than its error bar here. A self-consistent response to a field includes them, and this spectrum doesn't.

Gaussians at a few k-points give the absorption just above the edge as separate bumps, and what they spill under the least direct gap is cut from ε₂ but kept in ε₁. So the onset and any thin film's efficiency are rough.



Further known sources of error: the limited number of empty bands; the electrons' incomplete convergence.

## Carrier masses of Ba2Ge3Br16 (S7)

The bands are VASP's, in r²SCAN, with a Hubbard U where the polymorph has one.

The values are those of state S7, which stands for the polymorph.

### The bands

The cell, in Å, is the one relaxed in r²SCAN+rVV10, with 42 atoms. Tensors below are in its Cartesian frame, directions in square brackets are the nearest short multiples of its vectors, within 8°, and k-points are fractions of its reciprocal vectors.

```
    9.8389    -0.0103     0.0081
    4.8711     8.6856    -0.0159
    1.8257    -0.7594    17.6310
```

The density was found in r²SCAN without spin–orbit coupling, in VASP, with plane waves to 500 eV on a 3×3×2 mesh. rVV10, which serves the forces, is left out.

VASP printed these iterations, with the energy, its change and the residuals:

```
       N       E                     dE             d eps       ncg     rms          rms(c)
DAV:   1    -0.668513298773E+03   -0.66851E+03   -0.73183E+00  4860   0.103E+01    0.175E+00
DAV:   2    -0.668488002726E+03    0.25296E-01   -0.63219E-01  7020   0.381E+00    0.111E+00
DAV:   3    -0.668464521593E+03    0.23481E-01   -0.12063E-01  6930   0.124E+00    0.527E-01
DAV:   4    -0.668465437301E+03   -0.91571E-03   -0.22088E-02  6765   0.454E-01    0.279E-01
DAV:   5    -0.668465270890E+03    0.16641E-03   -0.23382E-03  7245   0.195E-01    0.135E-01
DAV:   6    -0.668465151436E+03    0.11945E-03   -0.81715E-04  5715   0.877E-02    0.361E-02
DAV:   7    -0.668465142296E+03    0.91401E-05   -0.16099E-04  3825   0.467E-02    0.246E-02
DAV:   8    -0.668465117829E+03    0.24466E-04   -0.45797E-05  3165   0.442E-02    0.771E-03
DAV:   9    -0.668465111184E+03    0.66453E-05   -0.34240E-05  2985   0.328E-02
   1 F= -.66846511E+03 E0= -.66846511E+03  d E =-.249390E-17
```

Transport needs the bands' slopes within a few kT of each edge, which a uniform mesh smooths over where a valley is narrow. So the levels were found on a 6×6×4 mesh. No band bends sharply enough near an edge to need a finer spacing there. The mesh has 76 distinct k-points. 40 valence and 6 conduction bands come within 1.2 eV of the edges, and BoltzTraP2 fitted each by a Fourier series that reaches 130 Å in real space. The density, the levels and the fit took 3593 s on 60 CPUs (Intel Xeon).

These are the levels in eV that VASP returned at those k-points, beginning with the nearest to either edge. V1 is the highest valence level and C1 the lowest conduction level.

| k | V3 | V2 | V1 | C1 | C2 | C3 |
| --- | --- | --- | --- | --- | --- | --- |
| (0, 0, 0) | −0.9034 | −0.8869 | −0.8194 | 1.9159 | 2.0156 | 2.1801 |
| (0.333, 0.333, −0.25) | −0.9564 | −0.8590 | −0.7825 | 1.9977 | 2.0759 | 2.1774 |
| (0.333, 0.5, −0.25) | −0.9496 | −0.8586 | −0.7842 | 2.0178 | 2.0899 | 2.1924 |
| (0.333, 0.5, 0) | −0.9518 | −0.8612 | −0.7856 | 2.0196 | 2.0904 | 2.1878 |
| (0.5, 0.5, 0) | −0.9550 | −0.8581 | −0.7862 | 2.0147 | 2.0980 | 2.1769 |
| (0.5, 0.5, 0.25) | −0.9472 | −0.8527 | −0.7862 | 2.0094 | 2.0903 | 2.1815 |
| (0.5, 0.333, −0.25) | −0.9616 | −0.8414 | −0.7863 | 2.0136 | 2.0874 | 2.1829 |
| (0.5, 0.5, 0.5) | −0.9402 | −0.8472 | −0.7863 | 2.0043 | 2.0836 | 2.1852 |
| (0.333, 0.5, 0.5) | −0.9408 | −0.8538 | −0.7864 | 2.0130 | 2.0817 | 2.1974 |
| (0.333, 0.5, 0.25) | −0.9439 | −0.8564 | −0.7877 | 2.0147 | 2.0820 | 2.1929 |
| (0.333, 0.333, 0) | −0.9645 | −0.8578 | −0.7881 | 1.9962 | 2.0802 | 2.1752 |
| (0.333, 0.333, 0.5) | −0.9548 | −0.8533 | −0.7886 | 1.9954 | 2.0691 | 2.1837 |
| (0.5, 0.333, 0.5) | −0.9609 | −0.8365 | −0.7890 | 2.0109 | 2.0842 | 2.1892 |
| (0.5, 0.333, 0) | −0.9723 | −0.8452 | −0.7899 | 2.0194 | 2.0956 | 2.1769 |
| (0.333, −0.333, 0.5) | −0.9632 | −0.8444 | −0.7911 | 2.0264 | 2.0867 | 2.1973 |
| (0.333, −0.333, −0.25) | −0.9645 | −0.8463 | −0.7916 | 2.0327 | 2.0929 | 2.1935 |
| (0.333, −0.333, 0.25) | −0.9585 | −0.8467 | −0.7925 | 2.0252 | 2.0860 | 2.1998 |
| (0.5, 0.333, 0.25) | −0.9724 | −0.8402 | −0.7925 | 2.0165 | 2.0916 | 2.1853 |
| (0.333, −0.333, 0) | −0.9595 | −0.8489 | −0.7930 | 2.0315 | 2.0921 | 2.1976 |
| (0.333, 0.167, −0.25) | −0.9676 | −0.8465 | −0.7936 | 2.0027 | 2.0576 | 2.1683 |
| (0.167, 0.333, −0.25) | −0.9457 | −0.8760 | −0.7944 | 1.9925 | 2.0636 | 2.1834 |
| (0.167, 0.333, 0) | −0.9430 | −0.8729 | −0.7946 | 1.9892 | 2.0599 | 2.1859 |
| (0.333, 0.333, 0.25) | −0.9629 | −0.8513 | −0.7950 | 1.9939 | 2.0729 | 2.1829 |
| (0.167, 0.5, 0) | −0.9269 | −0.8709 | −0.7960 | 2.0318 | 2.0713 | 2.1914 |
| (0.167, 0.5, −0.25) | −0.9323 | −0.8692 | −0.7960 | 2.0286 | 2.0764 | 2.1940 |
| (0.167, 0.5, 0.25) | −0.9258 | −0.8706 | −0.7981 | 2.0291 | 2.0687 | 2.1969 |
| (0.167, 0.5, 0.5) | −0.9294 | −0.8689 | −0.7982 | 2.0260 | 2.0737 | 2.1993 |
| (0.167, 0.167, −0.25) | −0.9485 | −0.8768 | −0.8004 | 1.9662 | 2.0359 | 2.1691 |
| (0.333, 0.167, 0.5) | −0.9697 | −0.8438 | −0.8007 | 1.9982 | 2.0564 | 2.1795 |
| (0.167, 0.333, 0.5) | −0.9441 | −0.8742 | −0.8009 | 1.9990 | 2.0593 | 2.1821 |
| (0.167, 0.333, 0.25) | −0.9463 | −0.8707 | −0.8014 | 1.9955 | 2.0559 | 2.1843 |
| (0.333, 0.167, 0) | −0.9738 | −0.8426 | −0.8025 | 1.9986 | 2.0596 | 2.1645 |
| (0, 0, 0.25) | −0.9083 | −0.9057 | −0.8275 | 1.9374 | 2.0164 | 2.1683 |
| (0.167, 0.167, 0) | −0.9393 | −0.8680 | −0.8040 | 1.9494 | 2.0353 | 2.1772 |
| (0.5, 0.167, −0.25) | −0.9792 | −0.8248 | −0.8058 | 2.0124 | 2.0911 | 2.1791 |
| (0.167, −0.333, −0.25) | −0.9321 | −0.8636 | −0.8065 | 2.0302 | 2.0778 | 2.1907 |
| (0.333, −0.167, 0.5) | −0.9657 | −0.8432 | −0.8074 | 2.0127 | 2.0868 | 2.1816 |
| (0.5, 0.167, 0.5) | −0.9830 | −0.8217 | −0.8075 | 2.0110 | 2.0908 | 2.1861 |
| (0.167, −0.333, 0.5) | −0.9318 | −0.8679 | −0.8079 | 2.0251 | 2.0733 | 2.1950 |
| (0.5, 0.167, 0) | −0.9796 | −0.8295 | −0.8083 | 2.0170 | 2.0945 | 2.1728 |
| (0.333, −0.167, −0.25) | −0.9599 | −0.8412 | −0.8085 | 2.0153 | 2.0931 | 2.1876 |
| (0.5, 0.167, 0.25) | −0.9819 | −0.8267 | −0.8096 | 2.0155 | 2.0941 | 2.1787 |
| (0.167, 0.167, 0.5) | −0.9573 | −0.8798 | −0.8102 | 1.9766 | 2.0331 | 2.1647 |
| (0.167, −0.333, 0) | −0.9270 | −0.8623 | −0.8104 | 2.0262 | 2.0741 | 2.1974 |
| (0, 0.5, 0) | −0.8986 | −0.8884 | −0.8117 | 2.0391 | 2.0596 | 2.1931 |
| (0.333, −0.167, 0.25) | −0.9605 | −0.8440 | −0.8117 | 2.0110 | 2.0853 | 2.1800 |
| (0.167, −0.333, 0.25) | −0.9273 | −0.8666 | −0.8118 | 2.0215 | 2.0696 | 2.2007 |
| (0.333, 0.167, 0.25) | −0.9753 | −0.8376 | −0.8121 | 1.9944 | 2.0578 | 2.1729 |
| (0, 0.5, 0.25) | −0.9030 | −0.8884 | −0.8122 | 2.0347 | 2.0631 | 2.1963 |
| (0, 0.5, 0.5) | −0.9062 | −0.8887 | −0.8128 | 2.0305 | 2.0665 | 2.1997 |
| (0, 0.333, 0) | −0.9135 | −0.8829 | −0.8131 | 2.0123 | 2.0521 | 2.1921 |
| (0.333, −0.167, 0) | −0.9556 | −0.8420 | −0.8131 | 2.0135 | 2.0913 | 2.1838 |
| (0.333, 0, −0.25) | −0.9631 | −0.8397 | −0.8135 | 2.0067 | 2.0715 | 2.1739 |
| (0.333, 0, 0.5) | −0.9645 | −0.8446 | −0.8140 | 2.0041 | 2.0659 | 2.1753 |
| (0, 0.333, 0.25) | −0.9143 | −0.8879 | −0.8141 | 2.0201 | 2.0559 | 2.1860 |
| (0.5, 0, 0.5) | −0.9749 | −0.8275 | −0.8143 | 2.0040 | 2.0973 | 2.1797 |
| (0.167, 0, −0.25) | −0.9333 | −0.8786 | −0.8145 | 1.9915 | 2.0147 | 2.1701 |
| (0.5, 0, 0.25) | −0.9708 | −0.8305 | −0.8154 | 2.0063 | 2.0981 | 2.1765 |
| (0.167, 0.167, 0.25) | −0.9486 | −0.8695 | −0.8158 | 1.9590 | 2.0322 | 2.1772 |
| (0.5, 0, 0) | −0.9664 | −0.8338 | −0.8165 | 2.0085 | 2.0989 | 2.1737 |
| (0, 0.167, 0) | −0.9076 | −0.8834 | −0.8166 | 1.9563 | 2.0227 | 2.1845 |
| (0, 0.333, −0.25) | −0.9182 | −0.8863 | −0.8182 | 2.0086 | 2.0551 | 2.1926 |
| (0.167, −0.167, −0.25) | −0.9274 | −0.8707 | −0.8188 | 2.0120 | 2.0520 | 2.1811 |
| (0, 0.333, 0.5) | −0.9173 | −0.8913 | −0.8189 | 2.0164 | 2.0585 | 2.1868 |
| (0.167, 0, 0) | −0.9286 | −0.8637 | −0.8207 | 1.9680 | 2.0144 | 2.1735 |
| (0.333, 0, 0.25) | −0.9652 | −0.8423 | −0.8219 | 2.0057 | 2.0602 | 2.1664 |
| (0, 0.167, 0.25) | −0.9165 | −0.8954 | −0.8221 | 1.9773 | 2.0242 | 2.1780 |
| (0.167, 0, 0.5) | −0.9352 | −0.8869 | −0.8234 | 1.9940 | 2.0148 | 2.1687 |
| (0.167, −0.167, 0.5) | −0.9270 | −0.8806 | −0.8234 | 2.0118 | 2.0452 | 2.1777 |
| (0, 0.167, −0.25) | −0.9167 | −0.8885 | −0.8248 | 1.9642 | 2.0259 | 2.1769 |
| (0.333, 0, 0) | −0.9632 | −0.8339 | −0.8248 | 2.0084 | 2.0653 | 2.1634 |
| (0.167, −0.167, 0) | −0.9274 | −0.8595 | −0.8266 | 2.0070 | 2.0392 | 2.1822 |
| (0, 0, 0.5) | −0.9292 | −0.9110 | −0.8331 | 1.9622 | 2.0170 | 2.1516 |
| (0, 0.167, 0.5) | −0.9319 | −0.8987 | −0.8288 | 1.9863 | 2.0275 | 2.1674 |
| (0.167, −0.167, 0.25) | −0.9276 | −0.8684 | −0.8312 | 2.0061 | 2.0340 | 2.1806 |
| (0.167, 0, 0.25) | −0.9306 | −0.8693 | −0.8323 | 1.9708 | 2.0138 | 2.1746 |

BoltzTraP2 returned −0.7823 eV for the valence band's top and 1.9159 eV for the conduction band's bottom. Their difference is a gap of 2.698 eV, against 2.693 eV in the run that relaxed the cell, which had rVV10 and other settings. A semilocal gap is too narrow, and a hybrid functional widens it by mixing in exact exchange. In separate runs in our DFT code, the dielectric-dependent hybrid of r²SCAN made this state's gap 2.161 eV wider than r²SCAN did, so for transport the two sides were moved that much further apart. That matters only for carriers that heat excites across it, and leaves the masses as they are.

A series can swing between its points, so 40 further k-points beside the edges were calculated and kept out of the fit:

| k | V1 calculated | V1 fitted | C1 calculated | C1 fitted |
| --- | --- | --- | --- | --- |
| (0.005, −0.012, −0.011) | −0.8194 | −0.8194 | 1.9164 | 1.9165 |
| (−0.026, −0.009, 0.028) | −0.8191 | −0.8192 | 1.9175 | 1.9179 |
| (−0.016, 0.032, −0.071) | −0.8211 | −0.8212 | 1.9202 | 1.9208 |
| (−0.068, 0.059, 0.057) | −0.8204 | −0.8206 | 1.9435 | 1.9465 |
| (0.005, −0.012, 0.239) | −0.8275 | −0.8275 | 1.9352 | 1.9352 |
| (−0.026, −0.009, 0.278) | −0.8266 | −0.8266 | 1.9440 | 1.9446 |
| (−0.016, 0.032, 0.179) | −0.8232 | −0.8232 | 1.9335 | 1.9349 |
| (−0.068, 0.059, 0.307) | −0.8254 | −0.8249 | 1.9724 | 1.9748 |
| (0.005, 0.155, −0.011) | −0.8165 | −0.8165 | 1.9500 | 1.9502 |
| (−0.026, 0.158, 0.028) | −0.8188 | −0.8189 | 1.9629 | 1.9629 |
| (−0.016, 0.199, −0.071) | −0.8192 | −0.8193 | 1.9720 | 1.9714 |
| (−0.068, 0.226, 0.057) | −0.8203 | −0.8207 | 2.0014 | 1.9997 |
| (0.171, 0.155, −0.011) | −0.8042 | −0.8043 | 1.9497 | 1.9502 |
| (0.14, 0.158, 0.028) | −0.8074 | −0.8075 | 1.9432 | 1.9431 |
| (0.15, 0.199, −0.071) | −0.8000 | −0.8003 | 1.9539 | 1.9531 |
| (0.099, 0.226, 0.057) | −0.8064 | −0.8065 | 1.9612 | 1.9604 |
| (0.171, 0.155, 0.239) | −0.8168 | −0.8167 | 1.9575 | 1.9577 |
| (0.14, 0.158, 0.278) | −0.8183 | −0.8182 | 1.9583 | 1.9583 |
| (0.15, 0.199, 0.179) | −0.8110 | −0.8108 | 1.9580 | 1.9575 |
| (0.099, 0.226, 0.307) | −0.8151 | −0.8151 | 1.9783 | 1.9778 |
| (0.338, 0.322, −0.261) | −0.7826 | −0.7826 | 1.9976 | 1.9976 |
| (0.307, 0.325, −0.222) | −0.7832 | −0.7831 | 1.9949 | 1.9947 |
| (0.317, 0.365, −0.321) | −0.7833 | −0.7835 | 1.9989 | 1.9988 |
| (0.265, 0.392, −0.193) | −0.7849 | −0.7847 | 2.0021 | 2.0023 |
| (0.338, 0.488, −0.011) | −0.7854 | −0.7854 | 2.0176 | 2.0175 |
| (0.307, 0.491, 0.028) | −0.7863 | −0.7863 | 2.0194 | 2.0196 |
| (0.317, −0.468, −0.071) | −0.7859 | −0.7856 | 2.0261 | 2.0260 |
| (0.265, −0.441, 0.057) | −0.7900 | −0.7897 | 2.0317 | 2.0313 |
| (0.338, 0.488, 0.489) | −0.7865 | −0.7865 | 2.0109 | 2.0109 |
| (0.307, 0.491, −0.472) | −0.7868 | −0.7867 | 2.0143 | 2.0144 |
| (0.317, −0.468, 0.429) | −0.7873 | −0.7872 | 2.0183 | 2.0184 |
| (0.265, −0.441, −0.443) | −0.7895 | −0.7890 | 2.0269 | 2.0269 |
| (0.338, 0.488, −0.261) | −0.7839 | −0.7840 | 2.0154 | 2.0154 |
| (0.307, 0.491, −0.222) | −0.7846 | −0.7845 | 2.0186 | 2.0188 |
| (0.317, −0.468, −0.321) | −0.7856 | −0.7853 | 2.0223 | 2.0224 |
| (0.265, −0.441, −0.193) | −0.7888 | −0.7882 | 2.0324 | 2.0320 |
| (−0.495, 0.322, −0.261) | −0.7871 | −0.7872 | 2.0143 | 2.0142 |
| (0.474, 0.325, −0.222) | −0.7860 | −0.7859 | 2.0121 | 2.0121 |
| (0.484, 0.365, −0.321) | −0.7848 | −0.7847 | 2.0090 | 2.0091 |
| (0.432, 0.392, −0.193) | −0.7834 | −0.7834 | 2.0079 | 2.0080 |

Over all the bands, weighted by how near each level is to its edge, the root mean square miss is 0.9 meV. The series doesn't overshoot the calculated edges.

### Valleys and band edges

A valley is a minimum of a band's distance from the gap. Minima with a barrier of under 15 meV between them count as one valley, which is placed at a point of symmetry if it holds one, and its depth is that of its lowest point. These lie within 0.3 eV of their edge. Copies are those that symmetry makes, less any that are joined in that way, and more copies or bands hold more carriers at the same energy.

| Carriers | k | Depth (eV) | Copies | Bands |
| --- | --- | --- | --- | --- |
| holes | (0.5, 0.5, 0) | 0.000 | 1 | 1 |
| holes | (0.5, 0, 0.5) | 0.039 | 1 | 1 |
| holes | (0, 0.5, 0) | 0.116 | 1 | 1 |
| holes | (0, 0.5, 0) | 0.135 | 1 | 1 |
| holes | (0.5, 0, 0) | 0.243 | 1 | 1 |
| holes | (0, 0, 0) | 0.300 | 1 | 1 |
| electrons | (0, 0, 0) | 0.000 | 1 | 1 |
| electrons | (0, 0, 0) | 0.095 | 1 | 1 |
| electrons | (0, 0, 0.5) | 0.236 | 1 | 1 |
| electrons | (0, 0, 0.5) | 0.262 | 1 | 1 |

The highest valence band is 0.05 eV wide among the calculated points, and the lowest conduction band 0.12 eV.

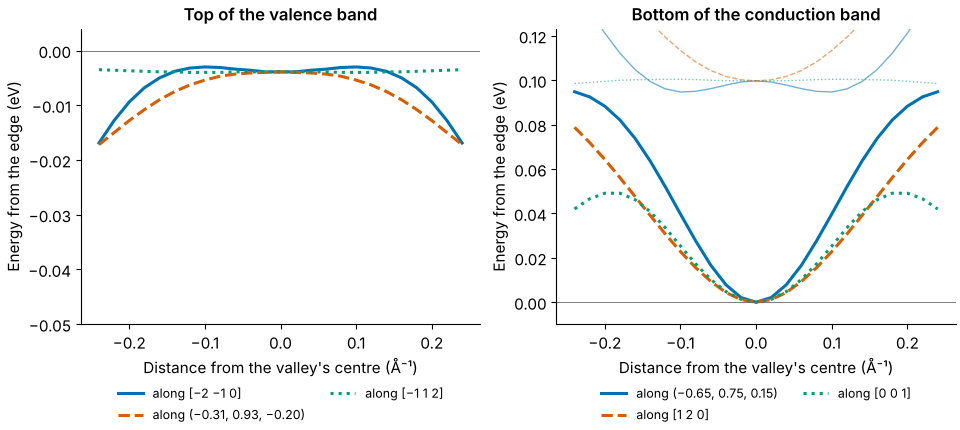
The interpolated bands of Ba2Ge3Br16 (S7) near each edge, in r²SCAN, along the three principal axes of that side's conductivity. Thick lines are the band at the edge, and thin ones any of the next three that come into view. The two panels have their own scales.

The band at the holes' edge, in eV from that edge, through k = (0.5, 0.5, 0):

| Distance (Å⁻¹) | Along [−2 −1 0] | Along (−0.31, 0.93, −0.20) | Along [−1 1 2] |
| --- | --- | --- | --- |
| −0.24 | −0.0169 | −0.0172 | −0.0035 |
| −0.22 | −0.0128 | −0.0150 | −0.0036 |
| −0.20 | −0.0094 | −0.0128 | −0.0037 |
| −0.18 | −0.0068 | −0.0108 | −0.0038 |
| −0.16 | −0.0050 | −0.0090 | −0.0039 |
| −0.14 | −0.0038 | −0.0075 | −0.0039 |
| −0.12 | −0.0032 | −0.0063 | −0.0040 |
| −0.10 | −0.0030 | −0.0054 | −0.0040 |
| −0.08 | −0.0031 | −0.0047 | −0.0040 |
| −0.06 | −0.0034 | −0.0043 | −0.0039 |
| −0.04 | −0.0036 | −0.0041 | −0.0039 |
| −0.02 | −0.0039 | −0.0040 | −0.0039 |
| 0.00 | −0.0039 | −0.0039 | −0.0039 |
| 0.02 | −0.0039 | −0.0040 | −0.0039 |
| 0.04 | −0.0036 | −0.0041 | −0.0039 |
| 0.06 | −0.0034 | −0.0043 | −0.0039 |
| 0.08 | −0.0031 | −0.0047 | −0.0040 |
| 0.10 | −0.0030 | −0.0054 | −0.0040 |
| 0.12 | −0.0032 | −0.0063 | −0.0040 |
| 0.14 | −0.0038 | −0.0075 | −0.0039 |
| 0.16 | −0.0050 | −0.0090 | −0.0039 |
| 0.18 | −0.0068 | −0.0108 | −0.0038 |
| 0.20 | −0.0094 | −0.0128 | −0.0037 |
| 0.22 | −0.0128 | −0.0150 | −0.0036 |
| 0.24 | −0.0169 | −0.0172 | −0.0035 |

Its rise is its mean move away from the gap at ±0.04 Å⁻¹, and a parabola has m/mₑ = 3.81 eV Å² × k² over that rise. These masses are the fitted series' at this one point, and the next section's average over all the warm carriers.

| Along | Rise (meV) | Mass (mₑ) |
| --- | --- | --- |
| [−2 −1 0] | −0.30 | bends towards the gap |
| (−0.31, 0.93, −0.20) | 0.20 | flat |
| [−1 1 2] | 0.00 | flat |

The band at the electrons' edge, in eV from that edge, through k = (0, 0, 0):

| Distance (Å⁻¹) | Along (−0.65, 0.75, 0.15) | Along [1 2 0] | Along [0 0 1] |
| --- | --- | --- | --- |
| −0.24 | 0.0948 | 0.0788 | 0.0420 |
| −0.22 | 0.0925 | 0.0719 | 0.0466 |
| −0.20 | 0.0883 | 0.0643 | 0.0491 |
| −0.18 | 0.0821 | 0.0561 | 0.0491 |
| −0.16 | 0.0738 | 0.0476 | 0.0462 |
| −0.14 | 0.0636 | 0.0391 | 0.0408 |
| −0.12 | 0.0520 | 0.0307 | 0.0335 |
| −0.10 | 0.0397 | 0.0228 | 0.0253 |
| −0.08 | 0.0277 | 0.0156 | 0.0173 |
| −0.06 | 0.0167 | 0.0094 | 0.0103 |
| −0.04 | 0.0079 | 0.0044 | 0.0048 |
| −0.02 | 0.0021 | 0.0012 | 0.0013 |
| 0.00 | 0.0000 | 0.0000 | 0.0000 |
| 0.02 | 0.0021 | 0.0012 | 0.0013 |
| 0.04 | 0.0079 | 0.0044 | 0.0048 |
| 0.06 | 0.0167 | 0.0094 | 0.0103 |
| 0.08 | 0.0277 | 0.0156 | 0.0173 |
| 0.10 | 0.0397 | 0.0228 | 0.0253 |
| 0.12 | 0.0520 | 0.0307 | 0.0335 |
| 0.14 | 0.0636 | 0.0391 | 0.0408 |
| 0.16 | 0.0738 | 0.0476 | 0.0462 |
| 0.18 | 0.0821 | 0.0561 | 0.0491 |
| 0.20 | 0.0883 | 0.0643 | 0.0491 |
| 0.22 | 0.0925 | 0.0719 | 0.0466 |
| 0.24 | 0.0948 | 0.0788 | 0.0420 |

Its rises and masses are found in the same way.

| Along | Rise (meV) | Mass (mₑ) |
| --- | --- | --- |
| (−0.65, 0.75, 0.15) | 7.90 | 0.77 |
| [1 2 0] | 4.40 | 1.4 |
| [0 0 1] | 4.80 | 1.3 |

### Effective masses

The mass that counts for conduction averages over every valley and band that the carriers occupy. With one time τ between collisions, σ = ne²τ/m, so the calculated σ/τ and n give the tensor 1/m without any knowledge of τ.

For holes at 300 K, BoltzTraP2 returned these densities and conductivities, with σ/τ in 10¹⁶ S/(m s):

| Fermi level into the band (eV) | Holes per cm³ | xx | xy | xz | yy | yz | zz |
| --- | --- | --- | --- | --- | --- | --- | --- |
| −0.280 | 1.36×10¹⁶ | 0.0026 | 0.0004 | 0.0002 | 0.0016 | −0.0001 | 0.0007 |
| −0.260 | 2.94×10¹⁶ | 0.0056 | 0.0009 | 0.0005 | 0.0036 | −0.0002 | 0.0014 |
| −0.240 | 6.38×10¹⁶ | 0.0121 | 0.0019 | 0.0011 | 0.0077 | −0.0005 | 0.0031 |
| −0.220 | 1.38×10¹⁷ | 0.0263 | 0.0041 | 0.0024 | 0.0167 | −0.0011 | 0.0066 |
| −0.200 | 3.00×10¹⁷ | 0.0570 | 0.0090 | 0.0052 | 0.0362 | −0.0025 | 0.0144 |
| −0.180 | 6.50×10¹⁷ | 0.1234 | 0.0194 | 0.0112 | 0.0785 | −0.0054 | 0.0312 |
| −0.160 | 1.41×10¹⁸ | 0.2674 | 0.0420 | 0.0242 | 0.1699 | −0.0117 | 0.0676 |
| −0.140 | 3.05×10¹⁸ | 0.5787 | 0.0909 | 0.0523 | 0.3676 | −0.0253 | 0.1462 |
| −0.120 | 6.59×10¹⁸ | 1.2500 | 0.1960 | 0.1129 | 0.7932 | −0.0546 | 0.3155 |
| −0.100 | 1.42×10¹⁹ | 2.6894 | 0.4206 | 0.2426 | 1.7025 | −0.1173 | 0.6776 |
| −0.080 | 3.04×10¹⁹ | 5.7377 | 0.8924 | 0.5160 | 3.6135 | −0.2500 | 1.4405 |
| −0.060 | 6.43×10¹⁹ | 12.0282 | 1.8483 | 1.0750 | 7.4920 | −0.5225 | 2.9971 |

Between those rows, the 1.0×10¹⁷ holes per cm³ of a net doping of 10¹⁷ have this σ/τ, in the same unit:

```
    0.019004     0.002987     0.001718
    0.002987     0.012084    -0.000830
    0.001718    -0.000830     0.004803
```

Dividing by ne²/mₑ = 0.2818, also in that unit, gives 1/m in 1/mₑ:

```
    0.06744     0.01060     0.00610
    0.01060     0.04288    -0.00294
    0.00610    -0.00294     0.01704
```

Its principal masses are 14 along [2 1 0], 25 along (−0.31, 0.93, −0.20) and over 30 along [−1 1 2]. The conductivity mass of grains side by side is their harmonic mean, 23.6 mₑ. The Fermi level lies 0.228 eV from the edge, inside the gap, where one parabolic band of free electrons would hold 3.65×10¹⁵ per cm³. The density-of-states mass is therefore (1.00×10¹⁷/3.65×10¹⁵)^(2/3) = 9.08 mₑ.

With four different tenths of the k-points left out of the fit, though never the two at the edges, the conductivity mass is 24.08, 23.82, 23.70 and 23.71. Its largest change, 0.53 mₑ, is taken as the error from the sampling.

For electrons at 300 K, BoltzTraP2 returned these densities and conductivities, with σ/τ in 10¹⁶ S/(m s):

| Fermi level into the band (eV) | Electrons per cm³ | xx | xy | xz | yy | yz | zz |
| --- | --- | --- | --- | --- | --- | --- | --- |
| −0.230 | 1.12×10¹⁶ | 0.0079 | −0.0025 | −0.0007 | 0.0086 | 0.0007 | 0.0045 |
| −0.210 | 2.42×10¹⁶ | 0.0171 | −0.0055 | −0.0015 | 0.0187 | 0.0015 | 0.0098 |
| −0.190 | 5.24×10¹⁶ | 0.0371 | −0.0118 | −0.0032 | 0.0405 | 0.0032 | 0.0211 |
| −0.170 | 1.14×10¹⁷ | 0.0804 | −0.0256 | −0.0069 | 0.0879 | 0.0070 | 0.0458 |
| −0.150 | 2.46×10¹⁷ | 0.1742 | −0.0555 | −0.0150 | 0.1903 | 0.0151 | 0.0992 |
| −0.130 | 5.33×10¹⁷ | 0.3770 | −0.1201 | −0.0325 | 0.4119 | 0.0327 | 0.2145 |
| −0.110 | 1.15×10¹⁸ | 0.8145 | −0.2593 | −0.0702 | 0.8901 | 0.0705 | 0.4630 |
| −0.090 | 2.50×10¹⁸ | 1.7526 | −0.5578 | −0.1508 | 1.9166 | 0.1512 | 0.9940 |
| −0.070 | 5.37×10¹⁸ | 3.7400 | −1.1895 | −0.3205 | 4.0961 | 0.3209 | 2.1109 |
| −0.050 | 1.15×10¹⁹ | 7.8461 | −2.4908 | −0.6662 | 8.6197 | 0.6657 | 4.3833 |
| −0.030 | 2.42×10¹⁹ | 15.9236 | −5.0336 | −1.3268 | 17.6025 | 1.3197 | 8.7104 |
| −0.010 | 4.98×10¹⁹ | 30.4796 | −9.5361 | −2.4485 | 34.0876 | 2.4139 | 15.9974 |
| +0.010 | 9.87×10¹⁹ | 53.3588 | −16.2786 | −4.0157 | 60.8449 | 3.8958 | 25.9726 |

Between those rows, the 1.0×10¹⁷ electrons per cm³ of a net doping of 10¹⁷ have this σ/τ, in the same unit:

```
    0.070771    -0.022541    -0.006113
   -0.022541     0.077298     0.006134
   -0.006113     0.006134     0.040300
```

Dividing by ne²/mₑ = 0.2818, also in that unit, gives 1/m in 1/mₑ:

```
    0.25114    -0.07999    -0.02169
   -0.07999     0.27431     0.02177
   -0.02169     0.02177     0.14301
```

Its principal masses are 2.9 along (−0.65, 0.75, 0.15), 5.5 along [1 2 0] and 7.2 along [0 0 1]. The conductivity mass of grains side by side is their harmonic mean, 4.49 mₑ. The Fermi level lies 0.173 eV from the edge, inside the gap, where one parabolic band of free electrons would hold 3.08×10¹⁶ per cm³. The density-of-states mass is therefore (1.00×10¹⁷/3.08×10¹⁶)^(2/3) = 2.19 mₑ.

With four different tenths of the k-points left out of the fit, though never the two at the edges, the conductivity mass is 4.509, 4.496, 4.559 and 4.551. Its largest change, 0.072 mₑ, is taken as the error from the sampling. BoltzTraP2's four fits and sums, for both carriers, took 20 s on 4 CPUs (AMD EPYC).

Hotter carriers reach further from the edge, where a band is no longer a parabola and other valleys begin:

| Carriers | T (K) | Lightest | Middle | Heaviest | Conductivity mass | Density-of-states mass |
| --- | --- | --- | --- | --- | --- | --- |
| holes | 300 | 13.9 | 25.0 | over 30 | 23.6 | 9.08 |
| holes | 600 | 19.1 | over 30 | over 30 | over 30 | 6.89 |
| holes | 900 | 24.0 | over 30 | over 30 | over 30 | 5.86 |
| electrons | 300 | 2.87 | 5.49 | 7.23 | 4.49 | 2.19 |
| electrons | 600 | 8.19 | 13.1 | 27.8 | 12.8 | 3.01 |
| electrons | 900 | 14.8 | 21.6 | over 30 | 22.8 | 3.19 |

### The undoped crystal

A band holds carriers as N = 2(m kT/2πħ²)^(3/2) levels at its edge would, with m the density-of-states mass above. Heat then excites nᵢ = √(N_c N_v) exp(−E_g/2kT) of each kind. The gap is 2.698 + 2.161 = 4.859 eV, with the correction from the dielectric-dependent hybrid of r²SCAN, and is kept at its value for atoms at rest. Hybrids differ in how much exact exchange they mix in, and so in the gap. In the calculation of this polymorph's optics, HSE06 widens it by 3.495 − 2.694 = 0.801 eV. That would multiply nᵢ at 300 K by exp((2.161 − 0.801) eV/2kT), which is about 2.7×10¹¹, and shows how uncertain nᵢ is.

| T (K) | N_c (per cm³) | N_v (per cm³) | E_g/2kT | nᵢ (per cm³) | Fermi level above the valence top (eV) |
| --- | --- | --- | --- | --- | --- |
| 300 | 8.16×10¹⁹ | 6.87×10²⁰ | 93.98 | 3.62×10⁻²¹ | 2.457 |
| 600 | 3.70×10²⁰ | 1.28×10²¹ | 46.99 | 2.69 | 2.462 |
| 900 | 7.42×10²⁰ | 1.85×10²¹ | 31.33 | 2.91×10⁷ | 2.465 |

### Limits

A mass's error bar is its largest change when a tenth of the k-points is left out of the fit. That covers the sampling alone, and not the functional or the model. Spin–orbit coupling is left out of S7, though heavy elements make up much of a band edge in the run that relaxed the cell, so that side's mass is uncertain. No Boltzmann mobility is given for holes. The holes' conductivity mass is over 3 electron masses, so they would go only about an atomic spacing between collisions, and band transport doesn't describe them. No Boltzmann mobility is given for electrons. The electrons' conductivity mass is over 3 electron masses, so they would go only about an atomic spacing between collisions, and band transport doesn't describe them. Whether the crystal can be doped is a question for its defects.

## Thermoelectric transport in Ba2Ge3Br16 (S7)

The bands are VASP's, in r²SCAN, with a Hubbard U where the polymorph has one.

The values are those of state S7, which stands for the polymorph. The bands, and any rates of scattering, are those of the calculation of the carriers.

### From the bands alone

The Seebeck coefficient S is the mean entropy that a carrier takes with it, over its charge. It depends on how the time between collisions changes with energy, and not on its size, so with few carriers, all of one kind, the bands nearly settle it. Rigid bands are filled to each doping. Two simple models show how much it hangs on the scattering: one time for all carriers, and a rate in proportion to the density of states, as sound waves give. σ/τ is the conductivity for each second of that one time. A mean S is tr(σS)/tr σ, in which each direction counts by its conductivity, so off-diagonal terms can put it outside the three entries shown. The second model's rate can turn the sign of S, which is that model's doing and no prediction. Where heat excites about as many carriers as the doping gives, electrons and holes cancel in S, which then hangs on the gap and on the ratio of their times.

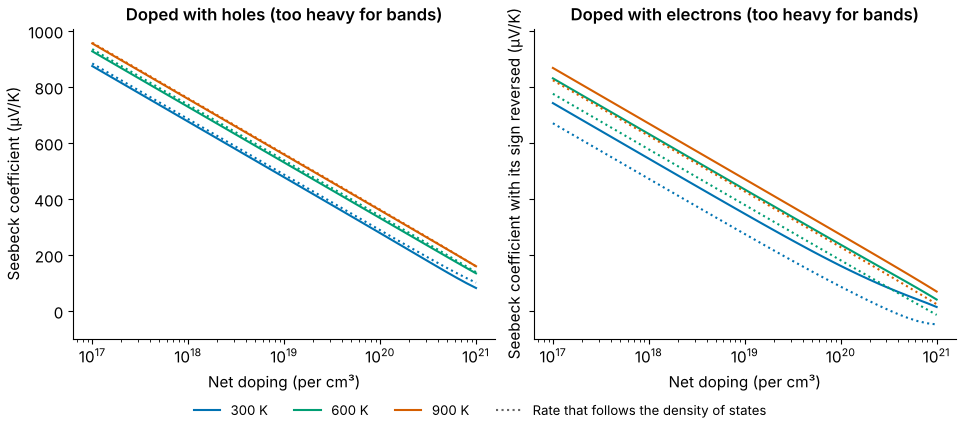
The Seebeck coefficient of Ba2Ge3Br16 (S7) from its bands alone, for grains side by side. Solid lines give every carrier the same time between collisions, and dotted ones a rate of scattering in proportion to the density of states. Where the carriers are too heavy for bands, the values are only formal.

With holes, which are too heavy for band transport, so that these are formal values, BoltzTraP2's sums give the following, with S in μV/K:

| T (K) | Net doping per cm³ | Fermi level into the band (eV) | S xx | S yy | S zz | Mean S | Mean S in the second model | σ/τ (S/(m s)) |
| --- | --- | --- | --- | --- | --- | --- | --- | --- |
| 300 | 10¹⁷ | −0.228 | +899 | +847 | +864 | +875 | +884 | 1.20×10¹⁴ |
| 300 | 3×10¹⁷ | −0.200 | +804 | +753 | +770 | +780 | +789 | 3.59×10¹⁴ |
| 300 | 10¹⁸ | −0.169 | +700 | +649 | +666 | +676 | +685 | 1.20×10¹⁵ |
| 300 | 3×10¹⁸ | −0.140 | +606 | +554 | +571 | +581 | +591 | 3.59×10¹⁵ |
| 300 | 10¹⁹ | −0.109 | +502 | +450 | +468 | +478 | +487 | 1.19×10¹⁶ |
| 300 | 3×10¹⁹ | −0.080 | +407 | +355 | +373 | +383 | +392 | 3.55×10¹⁶ |
| 300 | 10²⁰ | −0.048 | +303 | +249 | +268 | +278 | +289 | 1.15×10¹⁷ |
| 300 | 3×10²⁰ | −0.015 | +209 | +149 | +172 | +183 | +196 | 3.19×10¹⁷ |
| 300 | 10²¹ | +0.032 | +110 | +33 | +66 | +82 | +101 | 8.03×10¹⁷ |
| 600 | 10¹⁷ | −0.489 | +940 | +910 | +915 | +927 | +935 | 7.92×10¹³ |
| 600 | 3×10¹⁷ | −0.432 | +846 | +815 | +820 | +833 | +840 | 2.38×10¹⁴ |
| 600 | 10¹⁸ | −0.370 | +742 | +712 | +716 | +729 | +737 | 7.92×10¹⁴ |
| 600 | 3×10¹⁸ | −0.313 | +647 | +617 | +622 | +634 | +642 | 2.38×10¹⁵ |
| 600 | 10¹⁹ | −0.251 | +543 | +513 | +518 | +530 | +538 | 7.90×10¹⁵ |
| 600 | 3×10¹⁹ | −0.194 | +449 | +419 | +423 | +436 | +443 | 2.36×10¹⁶ |
| 600 | 10²⁰ | −0.130 | +344 | +315 | +319 | +332 | +340 | 7.76×10¹⁶ |
| 600 | 3×10²⁰ | −0.068 | +249 | +222 | +224 | +237 | +245 | 2.23×10¹⁷ |
| 600 | 10²¹ | +0.011 | +140 | +131 | +122 | +135 | +139 | 6.47×10¹⁷ |
| 900 | 10¹⁷ | −0.762 | +956 | +959 | +948 | +955 | +958 | 6.16×10¹³ |
| 900 | 3×10¹⁷ | −0.677 | +862 | +865 | +853 | +861 | +863 | 1.85×10¹⁴ |
| 900 | 10¹⁸ | −0.583 | +758 | +761 | +749 | +757 | +759 | 6.16×10¹⁴ |
| 900 | 3×10¹⁸ | −0.498 | +663 | +666 | +655 | +662 | +665 | 1.85×10¹⁵ |
| 900 | 10¹⁹ | −0.405 | +560 | +563 | +551 | +559 | +561 | 6.15×10¹⁵ |
| 900 | 3×10¹⁹ | −0.319 | +465 | +468 | +456 | +464 | +466 | 1.84×10¹⁶ |
| 900 | 10²⁰ | −0.224 | +360 | +365 | +352 | +360 | +362 | 6.07×10¹⁶ |
| 900 | 3×10²⁰ | −0.134 | +264 | +273 | +258 | +265 | +267 | 1.77×10¹⁷ |
| 900 | 10²¹ | −0.024 | +155 | +177 | +155 | +160 | +160 | 5.31×10¹⁷ |

With four different tenths of the k-points left out of the fit, the mean S at 300 K and 10¹⁹ holes per cm³ is +477.7, +477.6, +478.0 and +476.7.

With electrons, which are too heavy for band transport, so that these are formal values, BoltzTraP2's sums give the following, with S in μV/K:

| T (K) | Net doping per cm³ | Fermi level into the band (eV) | S xx | S yy | S zz | Mean S | Mean S in the second model | σ/τ (S/(m s)) |
| --- | --- | --- | --- | --- | --- | --- | --- | --- |
| 300 | 10¹⁷ | −0.173 | −751 | −761 | −704 | −742 | −670 | 6.28×10¹⁴ |
| 300 | 3×10¹⁷ | −0.145 | −656 | −666 | −610 | −648 | −576 | 1.88×10¹⁵ |
| 300 | 10¹⁸ | −0.114 | −553 | −562 | −506 | −544 | −472 | 6.26×10¹⁵ |
| 300 | 3×10¹⁸ | −0.085 | −459 | −468 | −412 | −450 | −378 | 1.87×10¹⁶ |
| 300 | 10¹⁹ | −0.054 | −356 | −366 | −308 | −347 | −275 | 6.08×10¹⁶ |
| 300 | 3×10¹⁹ | −0.024 | −265 | −274 | −215 | −256 | −183 | 1.71×10¹⁷ |
| 300 | 10²⁰ | +0.010 | −173 | −179 | −115 | −161 | −87 | 4.72×10¹⁷ |
| 300 | 3×10²⁰ | +0.046 | −102 | −98 | −28 | −86 | −7 | 9.40×10¹⁷ |
| 300 | 10²¹ | +0.099 | −43 | −1 | +50 | −15 | +48 | 1.39×10¹⁸ |
| 600 | 10¹⁷ | −0.425 | −844 | −836 | −796 | −831 | −776 | 2.20×10¹⁴ |
| 600 | 3×10¹⁷ | −0.368 | −749 | −741 | −701 | −736 | −681 | 6.61×10¹⁴ |
| 600 | 10¹⁸ | −0.306 | −645 | −638 | −597 | −632 | −577 | 2.20×10¹⁵ |
| 600 | 3×10¹⁸ | −0.249 | −551 | −543 | −503 | −538 | −483 | 6.59×10¹⁵ |
| 600 | 10¹⁹ | −0.186 | −447 | −439 | −399 | −434 | −379 | 2.18×10¹⁶ |
| 600 | 3×10¹⁹ | −0.129 | −353 | −345 | −304 | −340 | −284 | 6.40×10¹⁶ |
| 600 | 10²⁰ | −0.065 | −251 | −241 | −201 | −237 | −181 | 1.98×10¹⁷ |
| 600 | 3×10²⁰ | −0.002 | −159 | −146 | −107 | −144 | −88 | 4.93×10¹⁷ |
| 600 | 10²¹ | +0.083 | −56 | −35 | −14 | −41 | +14 | 9.57×10¹⁷ |
| 900 | 10¹⁷ | −0.691 | −877 | −870 | −843 | −868 | −824 | 1.24×10¹⁴ |
| 900 | 3×10¹⁷ | −0.606 | −783 | −775 | −748 | −773 | −729 | 3.71×10¹⁴ |
| 900 | 10¹⁸ | −0.513 | −679 | −671 | −645 | −669 | −625 | 1.24×10¹⁵ |
| 900 | 3×10¹⁸ | −0.427 | −584 | −577 | −550 | −575 | −531 | 3.70×10¹⁵ |
| 900 | 10¹⁹ | −0.334 | −480 | −473 | −446 | −471 | −427 | 1.23×10¹⁶ |
| 900 | 3×10¹⁹ | −0.248 | −386 | −378 | −352 | −376 | −332 | 3.64×10¹⁶ |
| 900 | 10²⁰ | −0.152 | −282 | −274 | −248 | −272 | −228 | 1.16×10¹⁷ |
| 900 | 3×10²⁰ | −0.061 | −186 | −177 | −154 | −177 | −132 | 3.08×10¹⁷ |
| 900 | 10²¹ | +0.054 | −76 | −69 | −55 | −70 | −25 | 6.90×10¹⁷ |

With four different tenths of the k-points left out of the fit, the mean S at 300 K and 10¹⁹ electrons per cm³ is −347.3, −347.2, −347.4 and −346.9.

### Limits

The error bar on a Seebeck coefficient from the bands alone is its largest change when a tenth of the k-points is left out of the fit. That covers the sampling alone, and not the functional or the model. Spin–orbit coupling is left out of S7, though heavy elements make up much of a band edge in the run that relaxed the cell, so that side's mass is uncertain. No power factor is given for holes. The holes' conductivity mass is over 3 electron masses, so they would go only about an atomic spacing between collisions, and band transport doesn't describe them. No power factor is given for electrons. The electrons' conductivity mass is over 3 electron masses, so they would go only about an atomic spacing between collisions, and band transport doesn't describe them. The holes are so heavy that they may hop, and the Seebeck coefficient of a band then doesn't apply. The electrons are so heavy that they may hop, and the Seebeck coefficient of a band then doesn't apply. The bands are taken as rigid, and as they are at 0 K. Whether the crystal can be doped so far, or survives these temperatures, isn't decided here.
